# Simulated properties of BaTi4Ge8, polymorph S8

BaTi4Ge8 is treated as an alloy, with no charges. A structure search gave the polymorphs and their orderings their names. “The learned potential” is the interatomic potential of that search. These logs supplement a report on the compound, whose other calculations supply the inputs that aren't derived here.

S8, an ordered state, as partly relaxed in r²SCAN+rVV10 with no U, in fractional coordinates:
Cm; a 72.065, b 3.673, c 7.295, α 90.0, β 94.7, γ 90.0
Ba 2a 0.725 0.000 0.676
Ba 2a 0.975 0.000 0.969
Ba 2a 0.708 0.000 0.155
Ba 2a 0.956 0.000 0.454
Ti 2a 0.652 0.500 0.607
Ti 2a 0.555 0.500 0.779
Ti 2a 0.772 0.000 0.553
Ti 2a 0.595 0.000 0.815
Ti 2a 0.901 0.500 0.911
Ti 2a 0.807 0.500 0.588
Ti 2a 0.528 0.000 0.511
Ti 2a 0.845 0.000 0.616
Ti 2a 0.653 0.500 0.108
Ti 2a 0.555 0.500 0.283
Ti 2a 0.769 0.000 0.073
Ti 2a 0.595 0.000 0.310
Ti 2a 0.902 0.500 0.412
Ti 2a 0.805 0.500 0.083
Ti 2a 0.525 0.000 0.008
Ti 2a 0.845 0.000 0.115
Ge 2a 0.664 0.000 0.863
Ge 2a 0.563 0.000 0.537
Ge 2a 0.743 0.500 0.017
Ge 2a 0.687 0.500 0.816
Ge 2a 0.774 0.500 0.815
Ge 2a 0.587 0.500 0.556
Ge 2a 0.624 0.000 0.585
Ge 2a 0.624 0.500 0.836
Ge 2a 0.913 0.000 0.675
Ge 2a 0.804 0.000 0.836
Ge 2a 0.995 0.500 0.673
Ge 2a 0.936 0.500 0.761
Ge 2a 0.519 0.500 0.749
Ge 2a 0.834 0.500 0.858
Ge 2a 0.873 0.000 0.889
Ge 2a 0.873 0.500 0.640
Ge 2a 0.665 0.000 0.371
Ge 2a 0.561 0.000 0.036
Ge 2a 0.747 0.500 0.360
Ge 2a 0.687 0.500 0.464
Ge 2a 0.781 0.500 0.322
Ge 2a 0.586 0.500 0.055
Ge 2a 0.625 0.000 0.085
Ge 2a 0.624 0.500 0.334
Ge 2a 0.913 0.000 0.166
Ge 2a 0.811 0.000 0.340
Ge 2a 0.995 0.500 0.298
Ge 2a 0.936 0.500 0.115
Ge 2a 0.519 0.500 0.257
Ge 2a 0.837 0.500 0.359
Ge 2a 0.874 0.000 0.389
Ge 2a 0.874 0.500 0.138
Ba has 8 to 10 neighbours at 3.26–3.91 Å (uncounted ones from 3.53); Ti has 11 to 14 neighbours at 2.51–4.32 Å (uncounted ones from 3.12); Ge has 5 to 10 neighbours at 2.49–3.65 Å (uncounted ones from 2.77).

A calculation below may use another cell or other axes, or relax the structure again.

## Thermal expansion and heat capacity of polymorph S8

The phonons here are calculated in the learned interatomic potential that was used for the structure search.

A harmonic crystal doesn't expand. A real one does because its frequencies change with strain, so that straining it can lower the phonons' free energy at the cost of some elastic energy. Two routes are taken. The first expands to first order about the static structure, which gives every direction. The second finds the least of the free energy over several volumes, which also gives the bulk modulus against temperature, but it keeps the static shape of the cell at each volume. Neither includes the change of frequency that the phonons' own amplitudes bring.

### Polymorph S8

The structure (Cm, 52 atoms) was taken from DFT and relaxed again in the learned potential, since phonons need a structure at rest in the forces that are used. Its volume went from 18.508 to 18.496 Å³ per atom, a change of −0.1%, and the furthest that an atom moved within the cell was 0.141 Å. The conventional cell is then a = 71.667, b = 3.680 and c = 7.317 Å, with α = 90.0°, β = 94.7° and γ = 90.0°.

The force constants come from moving each of the 52 atoms of the primitive cell by ±0.02 Å along three axes, in a supercell of 2340 atoms whose shortest repeat is 36.2 Å. On a mesh of 18×10×2 wave vectors, which avoids Γ, the frequencies reach 10.05 THz and average 5.20 THz. The lowest is 0.31 THz, so none is imaginary.

The mesh's modes are spread as follows, per atom of the crystal. Each mode is divided among the elements by their shares of its kinetic energy.

| Frequency (THz) | All | Ti | Ge | Ba |
| --- | --- | --- | --- | --- |
| 0.00 to 0.33 | 0.0003 | 0.0001 | 0.0002 | 0.0001 |
| 0.33 to 0.67 | 0.0030 | 0.0006 | 0.0019 | 0.0005 |
| 0.67 to 1.00 | 0.0089 | 0.0015 | 0.0057 | 0.0017 |
| 1.00 to 1.34 | 0.0298 | 0.0033 | 0.0180 | 0.0085 |
| 1.34 to 1.67 | 0.0524 | 0.0037 | 0.0266 | 0.0221 |
| 1.67 to 2.01 | 0.0819 | 0.0060 | 0.0446 | 0.0314 |
| 2.01 to 2.34 | 0.1135 | 0.0089 | 0.0612 | 0.0434 |
| 2.34 to 2.68 | 0.1121 | 0.0112 | 0.0689 | 0.0320 |
| 2.68 to 3.01 | 0.1363 | 0.0165 | 0.0938 | 0.0261 |
| 3.01 to 3.35 | 0.1595 | 0.0208 | 0.1110 | 0.0277 |
| 3.35 to 3.68 | 0.1468 | 0.0238 | 0.1084 | 0.0145 |
| 3.68 to 4.02 | 0.1401 | 0.0264 | 0.1068 | 0.0069 |
| 4.02 to 4.35 | 0.1723 | 0.0293 | 0.1376 | 0.0055 |
| 4.35 to 4.69 | 0.1794 | 0.0269 | 0.1480 | 0.0045 |
| 4.69 to 5.02 | 0.1049 | 0.0200 | 0.0832 | 0.0018 |
| 5.02 to 5.36 | 0.1256 | 0.0254 | 0.0985 | 0.0017 |
| 5.36 to 5.69 | 0.1440 | 0.0439 | 0.0994 | 0.0008 |
| 5.69 to 6.03 | 0.1692 | 0.0384 | 0.1299 | 0.0009 |
| 6.03 to 6.36 | 0.1345 | 0.0426 | 0.0916 | 0.0003 |
| 6.36 to 6.70 | 0.1303 | 0.0500 | 0.0801 | 0.0002 |
| 6.70 to 7.03 | 0.1353 | 0.0791 | 0.0560 | 0.0001 |
| 7.03 to 7.37 | 0.1630 | 0.0960 | 0.0670 | 0.0001 |
| 7.37 to 7.70 | 0.1360 | 0.0805 | 0.0555 | 0.0000 |
| 7.70 to 8.04 | 0.1253 | 0.0768 | 0.0485 | 0.0000 |
| 8.04 to 8.37 | 0.1201 | 0.0751 | 0.0450 | 0.0000 |
| 8.37 to 8.71 | 0.0776 | 0.0457 | 0.0319 | 0.0000 |
| 8.71 to 9.04 | 0.0427 | 0.0327 | 0.0100 | 0.0000 |
| 9.04 to 9.38 | 0.0047 | 0.0032 | 0.0015 | 0.0000 |
| 9.38 to 9.71 | 0.0355 | 0.0243 | 0.0112 | 0.0000 |
| 9.71 to 10.05 | 0.0150 | 0.0105 | 0.0045 | 0.0000 |

#### Heat capacity and entropy

With x = hν/kT, a mode adds k·x²eˣ/(eˣ − 1)² to the heat capacity, k[x/(eˣ − 1) − ln(1 − e⁻ˣ)] to the entropy, and hν/2 + kT ln(1 − e⁻ˣ) to the free energy. These are averaged over the mesh, and given per atom. The mean square frequency is 31.40 THz², which corresponds to a Debye temperature of (h/k)·√(5⟨ν²⟩/3) = 347 K.

| T (K) | Free energy (meV) | Energy (meV) | Entropy (k) | Cv (k) | Cv (J/(g K)) |
| --- | --- | --- | --- | --- | --- |
| 0 | 32.23 | 32.23 | 0.0000 | 0.0000 | 0.0000 |
| 30 | 32.16 | 32.45 | 0.1106 | 0.2962 | 0.0352 |
| 40 | 32.02 | 32.80 | 0.2279 | 0.5360 | 0.0637 |
| 50 | 31.76 | 33.38 | 0.3750 | 0.7933 | 0.0942 |
| 75 | 30.49 | 35.75 | 0.8136 | 1.3901 | 0.1651 |
| 100 | 28.24 | 39.26 | 1.2785 | 1.8375 | 0.2183 |
| 125 | 25.00 | 43.57 | 1.7238 | 2.1450 | 0.2548 |
| 150 | 20.84 | 48.43 | 2.1346 | 2.3543 | 0.2797 |
| 200 | 10.05 | 59.17 | 2.8499 | 2.6025 | 0.3092 |
| 250 | −3.55 | 70.69 | 3.4462 | 2.7340 | 0.3248 |
| 300 | −19.52 | 82.65 | 3.9520 | 2.8106 | 0.3339 |
| 350 | −37.51 | 94.87 | 4.3891 | 2.8587 | 0.3396 |
| 400 | −57.26 | 107.26 | 4.7731 | 2.8907 | 0.3434 |
| 450 | −78.58 | 119.77 | 5.1149 | 2.9130 | 0.3461 |
| 500 | −101.29 | 132.35 | 5.4227 | 2.9292 | 0.3480 |
| 600 | −150.40 | 157.70 | 5.9588 | 2.9505 | 0.3505 |
| 700 | −203.76 | 183.18 | 6.4147 | 2.9635 | 0.3521 |
| 800 | −260.78 | 208.76 | 6.8110 | 2.9720 | 0.3531 |
| 900 | −321.02 | 234.40 | 7.1614 | 2.9778 | 0.3538 |
| 1000 | −384.10 | 260.08 | 7.4754 | 2.9820 | 0.3543 |

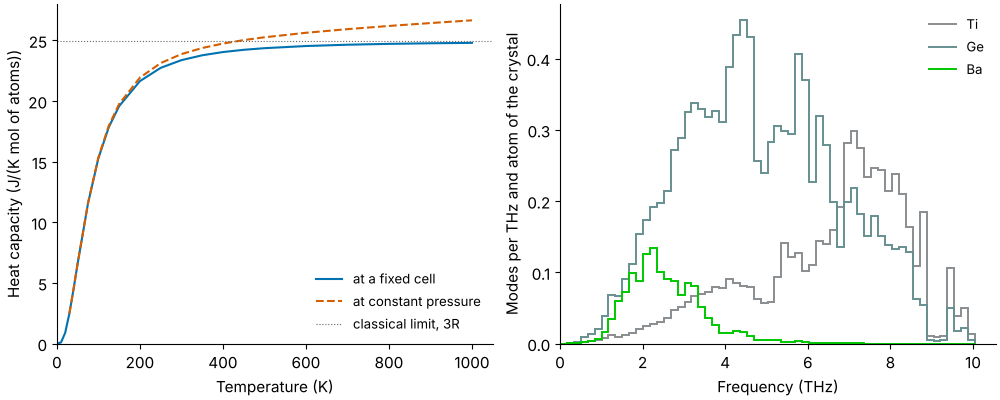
The lattice's heat capacity in S8 (left), and the density of the phonons from which it comes, divided among the elements by their shares of each mode's kinetic energy (right).

#### Stiffness

The cell was strained by ±0.6% in each of the six Voigt directions, with shears as engineering strains, and its atoms were relaxed each time. x, y and z are the Cartesian axes in which the conventional cell's unit vectors are a = (−1.000, 0.000, 0.000), b = (0.000, 1.000, 0.000), c = (0.081, 0.000, −0.997). Stresses are in GPa, and positive in tension.

| Strain | xx | yy | zz | yz | xz | xy | Energy (meV/atom) | Largest shift (Å) |
| --- | --- | --- | --- | --- | --- | --- | --- | --- |
| +xx | 0.744 | 0.284 | 0.310 | 0.000 | −0.018 | 0.000 | 0.260 | 0.017 |
| −xx | −0.783 | −0.306 | −0.327 | 0.000 | 0.023 | 0.000 | 0.268 | 0.020 |
| +yy | 0.286 | 1.009 | 0.398 | 0.000 | −0.004 | 0.000 | 0.351 | 0.011 |
| −yy | −0.301 | −1.044 | −0.419 | 0.000 | 0.005 | 0.000 | 0.359 | 0.010 |
| +zz | 0.313 | 0.397 | 0.877 | 0.000 | 0.014 | 0.000 | 0.306 | 0.020 |
| −zz | −0.325 | −0.419 | −0.909 | 0.000 | −0.013 | 0.000 | 0.313 | 0.020 |
| +yz | −0.002 | −0.008 | −0.008 | 0.522 | 0.000 | −0.006 | 0.180 | 0.015 |
| −yz | −0.002 | −0.008 | −0.008 | −0.522 | 0.000 | 0.006 | 0.180 | 0.015 |
| +xz | −0.023 | −0.006 | 0.010 | 0.000 | 0.249 | 0.000 | 0.086 | 0.023 |
| −xz | 0.018 | 0.002 | −0.017 | 0.000 | −0.245 | 0.000 | 0.085 | 0.025 |
| +xy | −0.009 | −0.004 | −0.004 | −0.006 | 0.000 | 0.246 | 0.085 | 0.025 |
| −xy | −0.009 | −0.004 | −0.004 | 0.006 | 0.000 | −0.246 | 0.085 | 0.025 |

Each column of the stiffness is the difference between two such stresses over 0.012. So C₁₁ = (0.744 − (−0.783))/0.012 = 127.3 GPa. Making the matrix symmetric and giving it the relaxed structure's symmetry changes no entry by more than 0.2 GPa.

| C (GPa) | xx | yy | zz | yz | xz | xy |
| --- | --- | --- | --- | --- | --- | --- |
| xx | 127.3 | 49.0 | 53.1 | 0.0 | −3.5 | 0.0 |
| yy | 49.0 | 171.1 | 68.0 | 0.0 | −0.7 | 0.0 |
| zz | 53.1 | 68.0 | 148.8 | 0.0 | 2.2 | 0.0 |
| yz | 0.0 | 0.0 | 0.0 | 86.9 | 0.0 | −0.9 |
| xz | −3.5 | −0.7 | 2.2 | 0.0 | 41.1 | 0.0 |
| xy | 0.0 | 0.0 | 0.0 | −0.9 | 0.0 | 41.1 |

Its least eigenvalue is 40.7 GPa, so it resists every strain. Its inverse is the compliance S, and one over the sum of S's upper left nine entries is the static bulk modulus under even pressure, 85.4 GPa.

#### Grüneisen parameters

The force constants were calculated again in each of the twelve strained cells. A mode with eigenvector e and angular frequency ω then has γᵢ = −⟨e|∂D/∂εᵢ|e⟩/(2ω²) = −∂ln ω/∂εᵢ, where D is the dynamical matrix, and its volume parameter is the mean of γ along x, y and z. The optical modes at Γ are these. Each tensor is given the relaxed structure's symmetry, since a supercell can have less. Modes within 0.005 THz share their mean.

| Mode | THz | Mostly | γ xx | γ yy | γ zz | γ volume |
| --- | --- | --- | --- | --- | --- | --- |
| 4 | 0.59 | Ge 68% | 5.64 | 2.40 | 4.05 | 4.03 |
| 5 | 0.62 | Ge 70% | 2.77 | 1.01 | 2.07 | 1.95 |
| 6 | 0.82 | Ge 55% | 1.51 | 0.70 | 2.20 | 1.47 |
| 7 | 0.89 | Ge 51% | 3.07 | 2.65 | 1.70 | 2.47 |
| 8 | 1.09 | Ge 72% | 5.43 | 2.17 | 1.94 | 3.18 |
| 9 | 1.16 | Ge 64% | −1.05 | 5.26 | 6.32 | 3.51 |
| 10 | 1.29 | Ba 46% | 4.54 | 2.24 | 3.41 | 3.40 |
| 11 | 1.32 | Ge 64% | 1.34 | 3.56 | 3.39 | 2.77 |
| 12 | 1.36 | Ge 51% | 4.15 | 3.57 | 3.26 | 3.66 |
| 13 | 1.44 | Ge 66% | 2.09 | 0.60 | 2.23 | 1.64 |
| 14 | 1.61 | Ge 68% | 0.43 | 3.57 | 3.73 | 2.57 |
| 15 | 1.69 | Ge 72% | 2.29 | 1.74 | 3.34 | 2.46 |
| 16 | 1.78 | Ba 60% | 3.31 | 1.97 | 1.79 | 2.36 |
| 17 | 1.86 | Ge 80% | 3.22 | 1.09 | 1.99 | 2.10 |
| 18 | 1.94 | Ba 52% | 2.96 | 2.31 | 1.94 | 2.41 |
| 19 | 2.04 | Ge 63% | 0.56 | 2.24 | 2.71 | 1.84 |
| 20 | 2.08 | Ba 76% | 4.38 | 2.39 | 2.01 | 2.93 |
| 21 | 2.15 | Ge 72% | 1.09 | 0.91 | 2.36 | 1.45 |
| 22 | 2.18 | Ge 79% | 2.25 | 2.34 | 4.42 | 3.00 |
| 23 | 2.23 | Ba 69% | 2.03 | 2.58 | 2.65 | 2.42 |
| 24 | 2.34 | Ba 63% | 3.25 | 1.45 | 1.83 | 2.18 |
| 25 | 2.39 | Ge 54% | 3.22 | 2.18 | 2.15 | 2.51 |
| 26 | 2.48 | Ge 45% | 1.59 | 1.69 | 1.63 | 1.64 |
| 27 | 2.51 | Ge 76% | 2.04 | 1.20 | 1.75 | 1.67 |
| 28 | 2.66 | Ge 69% | 2.50 | 0.99 | 1.65 | 1.71 |
| 29 | 2.68 | Ge 49% | 2.48 | 2.53 | 1.18 | 2.06 |
| 30 | 2.69 | Ge 67% | 1.87 | 0.77 | 1.78 | 1.47 |
| 31 | 2.79 | Ge 68% | 2.25 | 1.66 | 1.83 | 1.91 |
| 32 | 2.84 | Ge 62% | 1.26 | 0.47 | 1.60 | 1.11 |
| 33 | 2.89 | Ge 61% | 2.77 | 0.61 | 1.54 | 1.64 |
| 34 | 2.97 | Ge 83% | 2.03 | 2.77 | 1.09 | 1.96 |
| 35 | 3.03 | Ge 66% | 2.47 | 1.85 | 1.43 | 1.92 |
| 36 | 3.03 | Ge 82% | 2.47 | 1.85 | 1.43 | 1.92 |
| 37 | 3.04 | Ge 67% | 1.91 | 0.58 | 2.18 | 1.56 |
| 38 | 3.08 | Ge 63% | 2.20 | 0.97 | 1.57 | 1.58 |
| 39 | 3.24 | Ge 76% | 1.32 | 1.10 | 1.73 | 1.38 |
| 40 | 3.31 | Ge 65% | 1.80 | 1.35 | 1.23 | 1.46 |
| 41 | 3.38 | Ge 100% | 1.33 | 2.10 | 2.20 | 1.88 |
| 42 | 3.44 | Ge 100% | 1.54 | 2.03 | 1.99 | 1.85 |
| 43 | 3.47 | Ge 88% | 1.41 | 0.73 | 2.53 | 1.56 |
| 44 | 3.49 | Ge 85% | 2.37 | 1.44 | 2.32 | 2.04 |
| 45 | 3.58 | Ge 82% | 2.17 | 2.68 | 0.66 | 1.84 |
| 46 | 3.61 | Ge 79% | 1.23 | 1.55 | 2.61 | 1.80 |
| 47 | 3.61 | Ge 100% | 1.61 | 1.31 | 1.35 | 1.42 |
| 48 | 3.64 | Ge 76% | 2.64 | 1.53 | 2.19 | 2.12 |
| 49 | 3.68 | Ge 59% | 1.65 | 1.36 | 2.39 | 1.80 |
| 50 | 3.74 | Ge 74% | 1.49 | 0.89 | 1.89 | 1.42 |
| 51 | 3.76 | Ge 82% | 2.57 | 1.51 | 1.39 | 1.82 |
| 52 | 3.85 | Ge 81% | 1.57 | 1.31 | 1.33 | 1.41 |
| 53 | 3.91 | Ge 80% | 1.50 | 1.59 | 2.15 | 1.75 |
| 54 | 3.94 | Ge 75% | 1.50 | 0.67 | 2.01 | 1.39 |
| 55 | 4.02 | Ge 74% | 1.50 | 0.85 | 1.61 | 1.32 |
| 56 | 4.07 | Ge 71% | 1.43 | 1.26 | 1.63 | 1.44 |
| 57 | 4.12 | Ge 85% | 1.33 | 1.74 | 2.35 | 1.80 |
| 58 | 4.27 | Ge 60% | 1.81 | 1.38 | 1.89 | 1.69 |
| 59 | 4.32 | Ge 98% | 2.41 | 0.58 | −0.12 | 0.95 |
| 60 | 4.33 | Ge 55% | 1.55 | 1.39 | 1.89 | 1.61 |
| 61 | 4.39 | Ge 92% | 1.80 | 1.22 | 1.64 | 1.56 |
| 62 | 4.44 | Ge 50% | 1.24 | 4.44 | 0.60 | 2.09 |
| 63 | 4.44 | Ge 74% | 1.76 | 1.51 | 1.55 | 1.61 |
| 64 | 4.55 | Ge 83% | 2.80 | 0.89 | 1.08 | 1.59 |
| 65 | 4.64 | Ge 90% | 1.13 | 2.49 | 2.24 | 1.95 |
| 66 | 4.68 | Ge 58% | 1.33 | 1.69 | 1.98 | 1.67 |
| 67 | 4.91 | Ge 82% | 0.75 | 1.53 | 1.29 | 1.19 |
| 68 | 4.92 | Ge 90% | 0.25 | 2.43 | 2.58 | 1.75 |
| 69 | 5.00 | Ge 84% | 0.07 | 2.54 | 2.48 | 1.70 |
| 70 | 5.03 | Ge 83% | 0.81 | 2.42 | 2.01 | 1.75 |
| 71 | 5.05 | Ge 94% | 0.18 | 2.57 | 1.85 | 1.53 |
| 72 | 5.07 | Ge 86% | 0.00 | 2.57 | 2.49 | 1.69 |
| 73 | 5.13 | Ge 94% | 1.13 | 2.56 | 1.82 | 1.84 |
| 74 | 5.14 | Ge 78% | 1.13 | 2.56 | 1.82 | 1.84 |
| 75 | 5.17 | Ge 66% | 1.41 | 3.11 | 2.14 | 2.22 |
| 76 | 5.20 | Ge 82% | 0.81 | 1.69 | 1.44 | 1.31 |
| 77 | 5.25 | Ge 97% | 0.44 | 1.73 | 1.60 | 1.25 |
| 78 | 5.26 | Ge 73% | 1.30 | 1.09 | 1.45 | 1.28 |
| 79 | 5.28 | Ge 67% | 1.58 | 1.67 | 1.27 | 1.51 |
| 80 | 5.30 | Ge 70% | 1.36 | 1.22 | 1.76 | 1.45 |
| 81 | 5.38 | Ge 85% | 0.95 | 1.85 | 1.37 | 1.39 |
| 82 | 5.45 | Ge 86% | 0.85 | 1.92 | 1.24 | 1.34 |
| 83 | 5.46 | Ge 75% | 1.27 | 2.45 | 1.41 | 1.71 |
| 84 | 5.48 | Ge 72% | 1.26 | 2.22 | 1.41 | 1.63 |
| 85 | 5.60 | Ge 71% | 1.79 | 1.26 | 1.12 | 1.39 |
| 86 | 5.64 | Ge 69% | 2.24 | 1.04 | 1.27 | 1.52 |
| 87 | 5.69 | Ge 88% | 1.14 | 1.35 | 1.62 | 1.37 |
| 88 | 5.73 | Ge 62% | 1.44 | 1.49 | 1.40 | 1.45 |
| 89 | 5.83 | Ge 86% | 1.70 | 1.23 | 1.39 | 1.44 |
| 90 | 5.88 | Ge 94% | 1.20 | 1.37 | 1.66 | 1.41 |
| 91 | 5.92 | Ge 91% | 1.33 | 1.52 | 1.44 | 1.43 |
| 92 | 5.94 | Ge 89% | 1.42 | 1.32 | 1.37 | 1.37 |
| 93 | 5.98 | Ge 90% | 1.49 | 1.39 | 1.54 | 1.47 |
| 94 | 6.00 | Ge 92% | 1.11 | 1.50 | 1.75 | 1.45 |
| 95 | 6.04 | Ge 96% | 0.66 | 1.82 | 1.81 | 1.43 |
| 96 | 6.05 | Ti 95% | 0.08 | 3.43 | 2.86 | 2.12 |
| 97 | 6.09 | Ge 65% | 1.10 | 1.72 | 2.31 | 1.71 |
| 98 | 6.12 | Ti 95% | 0.23 | 2.89 | 2.40 | 1.84 |
| 99 | 6.15 | Ge 90% | 0.83 | 1.66 | 2.17 | 1.56 |
| 100 | 6.22 | Ge 85% | 0.87 | 1.52 | 1.86 | 1.42 |
| 101 | 6.26 | Ge 87% | 0.79 | 2.01 | 2.14 | 1.65 |
| 102 | 6.26 | Ge 87% | 0.79 | 2.01 | 2.14 | 1.65 |
| 103 | 6.26 | Ge 91% | 0.79 | 2.01 | 2.14 | 1.65 |
| 104 | 6.32 | Ge 96% | 0.44 | 2.31 | 2.92 | 1.89 |
| 105 | 6.33 | Ge 97% | 0.20 | 2.46 | 2.97 | 1.87 |
| 106 | 6.35 | Ge 96% | 0.45 | 3.10 | 2.44 | 2.00 |
| 107 | 6.40 | Ge 79% | 1.55 | 1.40 | 1.32 | 1.42 |
| 108 | 6.41 | Ge 98% | 0.38 | 3.13 | 2.57 | 2.02 |
| 109 | 6.46 | Ti 92% | 1.74 | 1.93 | 2.34 | 2.00 |
| 110 | 6.65 | Ti 83% | 0.91 | 1.90 | 3.02 | 1.94 |
| 111 | 6.65 | Ge 92% | 1.22 | 1.66 | 1.89 | 1.59 |
| 112 | 6.70 | Ge 97% | 1.60 | 1.53 | 1.41 | 1.51 |
| 113 | 6.73 | Ti 84% | 0.82 | 2.73 | 2.23 | 1.93 |
| 114 | 6.75 | Ti 61% | 1.26 | 2.72 | 2.12 | 2.03 |
| 115 | 6.76 | Ge 59% | 1.46 | 2.36 | 1.76 | 1.86 |
| 116 | 6.77 | Ge 98% | 1.05 | 1.78 | 1.36 | 1.40 |
| 117 | 6.85 | Ti 65% | 1.35 | 1.47 | 1.13 | 1.32 |
| 118 | 6.90 | Ti 58% | 1.12 | 1.32 | 1.52 | 1.32 |
| 119 | 6.90 | Ge 54% | 1.20 | 1.22 | 1.69 | 1.37 |
| 120 | 6.95 | Ti 74% | 0.53 | 1.97 | 3.13 | 1.88 |
| 121 | 6.95 | Ti 86% | 0.53 | 1.97 | 3.13 | 1.88 |
| 122 | 6.96 | Ti 73% | 0.77 | 1.80 | 2.90 | 1.82 |
| 123 | 6.98 | Ti 77% | 0.67 | 2.58 | 2.28 | 1.84 |
| 124 | 6.98 | Ti 89% | 0.67 | 2.58 | 2.28 | 1.84 |
| 125 | 7.01 | Ge 97% | 1.17 | 2.58 | 1.43 | 1.73 |
| 126 | 7.06 | Ti 57% | 1.17 | 1.54 | 2.15 | 1.62 |
| 127 | 7.07 | Ti 92% | 1.25 | 2.39 | 1.67 | 1.77 |
| 128 | 7.11 | Ti 89% | 0.81 | 1.66 | 3.41 | 1.96 |
| 129 | 7.20 | Ti 77% | 1.48 | 1.34 | 1.76 | 1.53 |
| 130 | 7.30 | Ti 54% | 1.63 | 0.96 | 1.28 | 1.29 |
| 131 | 7.31 | Ti 67% | 0.84 | 1.83 | 2.23 | 1.64 |
| 132 | 7.61 | Ti 53% | 1.46 | 0.65 | 0.59 | 0.90 |
| 133 | 7.65 | Ti 76% | 1.53 | 1.82 | 1.48 | 1.61 |
| 134 | 7.72 | Ti 62% | 1.76 | 0.70 | 0.91 | 1.12 |
| 135 | 7.75 | Ti 59% | 1.18 | 2.22 | 1.99 | 1.80 |
| 136 | 7.76 | Ti 84% | 1.43 | 1.42 | 1.56 | 1.47 |
| 137 | 7.80 | Ti 65% | 1.59 | 0.98 | 1.02 | 1.20 |
| 138 | 7.82 | Ti 63% | 1.40 | 1.83 | 1.88 | 1.70 |
| 139 | 7.88 | Ti 61% | 0.88 | 2.61 | 1.82 | 1.77 |
| 140 | 7.91 | Ti 60% | 0.98 | 2.62 | 1.75 | 1.79 |
| 141 | 7.93 | Ti 65% | 0.65 | 2.04 | 1.13 | 1.27 |
| 142 | 7.94 | Ti 64% | 0.53 | 2.78 | 2.29 | 1.87 |
| 143 | 7.98 | Ti 75% | 1.09 | 1.74 | 2.07 | 1.63 |
| 144 | 8.07 | Ti 74% | 1.21 | 1.74 | 1.93 | 1.63 |
| 145 | 8.08 | Ge 53% | 0.57 | 2.34 | 2.02 | 1.64 |
| 146 | 8.12 | Ti 75% | 0.62 | 2.28 | 2.07 | 1.65 |
| 147 | 8.29 | Ti 73% | 1.34 | 2.03 | 1.91 | 1.76 |
| 148 | 8.46 | Ti 65% | 0.61 | 2.12 | 1.85 | 1.53 |
| 149 | 8.50 | Ge 56% | 0.61 | 2.21 | 2.04 | 1.62 |
| 150 | 8.71 | Ti 72% | 1.49 | 1.52 | 1.51 | 1.51 |
| 151 | 8.74 | Ti 81% | 1.94 | 0.95 | 1.28 | 1.39 |
| 152 | 8.77 | Ti 83% | 2.13 | 0.82 | 1.23 | 1.39 |
| 153 | 8.87 | Ti 57% | 0.94 | 2.09 | 1.98 | 1.67 |
| 154 | 8.88 | Ti 65% | 1.62 | 1.27 | 1.58 | 1.49 |
| 155 | 9.43 | Ti 68% | 1.53 | 0.76 | 1.00 | 1.10 |
| 156 | 10.06 | Ti 71% | 1.47 | 1.55 | 1.26 | 1.43 |

Over the whole mesh, with the branches numbered by frequency at each wave vector:

| Branch | Range (THz) | Mean γ | Its standard deviation | Heat capacity at 300 K (k) | Mostly |
| --- | --- | --- | --- | --- | --- |
| 1 | 0.31 to 1.36 | 6.45 | 4.25 | 0.997 | Ge 66% |
| 2 | 0.34 to 1.65 | 3.32 | 1.24 | 0.996 | Ba 49% |
| 3 | 0.56 to 1.82 | 2.28 | 0.69 | 0.995 | Ge 48% |
| 4 | 0.61 to 1.94 | 1.87 | 0.73 | 0.995 | Ge 52% |
| 5 | 0.65 to 1.97 | 2.08 | 0.64 | 0.994 | Ge 55% |
| 6 | 0.87 to 2.02 | 2.19 | 0.52 | 0.993 | Ge 59% |
| 7 | 0.94 to 2.06 | 2.07 | 0.36 | 0.993 | Ge 61% |
| 8 | 1.07 to 2.13 | 2.21 | 0.51 | 0.992 | Ge 53% |
| 9 | 1.15 to 2.33 | 2.17 | 0.63 | 0.992 | Ba 48% |
| 10 | 1.24 to 2.40 | 2.00 | 0.45 | 0.991 | Ge 53% |
| 11 | 1.39 to 2.41 | 1.88 | 0.54 | 0.991 | Ge 54% |
| 12 | 1.44 to 2.53 | 1.73 | 0.55 | 0.990 | Ge 58% |
| 13 | 1.53 to 2.55 | 1.71 | 0.49 | 0.990 | Ge 55% |
| 14 | 1.64 to 2.59 | 1.74 | 0.48 | 0.989 | Ge 56% |
| 15 | 1.70 to 2.79 | 1.68 | 0.45 | 0.988 | Ge 61% |
| 16 | 1.81 to 2.81 | 1.65 | 0.45 | 0.988 | Ge 60% |
| 17 | 1.88 to 2.84 | 1.62 | 0.49 | 0.987 | Ge 64% |
| 18 | 1.94 to 2.88 | 1.67 | 0.40 | 0.987 | Ge 61% |
| 19 | 2.04 to 2.94 | 1.65 | 0.40 | 0.986 | Ge 65% |
| 20 | 2.08 to 2.95 | 1.66 | 0.40 | 0.986 | Ge 66% |
| 21 | 2.17 to 2.98 | 1.66 | 0.40 | 0.985 | Ge 69% |
| 22 | 2.18 to 3.06 | 1.62 | 0.27 | 0.985 | Ge 67% |
| 23 | 2.21 to 3.10 | 1.60 | 0.27 | 0.984 | Ge 70% |
| 24 | 2.31 to 3.13 | 1.66 | 0.22 | 0.984 | Ge 66% |
| 25 | 2.39 to 3.17 | 1.55 | 0.26 | 0.983 | Ge 66% |
| 26 | 2.51 to 3.20 | 1.59 | 0.16 | 0.983 | Ge 66% |
| 27 | 2.56 to 3.23 | 1.63 | 0.17 | 0.982 | Ge 67% |
| 28 | 2.62 to 3.35 | 1.61 | 0.21 | 0.981 | Ge 67% |
| 29 | 2.68 to 3.41 | 1.61 | 0.17 | 0.981 | Ge 64% |
| 30 | 2.70 to 3.44 | 1.63 | 0.18 | 0.980 | Ge 68% |
| 31 | 2.75 to 3.47 | 1.66 | 0.19 | 0.980 | Ge 67% |
| 32 | 2.82 to 3.52 | 1.66 | 0.16 | 0.979 | Ge 67% |
| 33 | 2.88 to 3.57 | 1.64 | 0.15 | 0.979 | Ge 70% |
| 34 | 2.99 to 3.59 | 1.63 | 0.14 | 0.978 | Ge 72% |
| 35 | 3.02 to 3.62 | 1.64 | 0.18 | 0.977 | Ge 71% |
| 36 | 3.05 to 3.69 | 1.62 | 0.20 | 0.977 | Ge 70% |
| 37 | 3.07 to 3.69 | 1.59 | 0.25 | 0.976 | Ge 72% |
| 38 | 3.09 to 3.73 | 1.65 | 0.16 | 0.976 | Ge 72% |
| 39 | 3.26 to 3.76 | 1.63 | 0.21 | 0.975 | Ge 72% |
| 40 | 3.31 to 3.84 | 1.66 | 0.18 | 0.974 | Ge 72% |
| 41 | 3.34 to 3.86 | 1.71 | 0.14 | 0.974 | Ge 74% |
| 42 | 3.38 to 3.88 | 1.67 | 0.15 | 0.973 | Ge 76% |
| 43 | 3.41 to 3.90 | 1.62 | 0.19 | 0.973 | Ge 74% |
| 44 | 3.43 to 3.91 | 1.67 | 0.16 | 0.972 | Ge 75% |
| 45 | 3.49 to 3.92 | 1.59 | 0.21 | 0.971 | Ge 75% |
| 46 | 3.51 to 3.97 | 1.52 | 0.23 | 0.971 | Ge 75% |
| 47 | 3.57 to 4.01 | 1.58 | 0.24 | 0.970 | Ge 74% |
| 48 | 3.62 to 4.04 | 1.59 | 0.19 | 0.969 | Ge 77% |
| 49 | 3.66 to 4.06 | 1.53 | 0.19 | 0.968 | Ge 77% |
| 50 | 3.68 to 4.11 | 1.54 | 0.17 | 0.968 | Ge 79% |
| 51 | 3.77 to 4.13 | 1.52 | 0.17 | 0.967 | Ge 78% |
| 52 | 3.80 to 4.16 | 1.53 | 0.17 | 0.966 | Ge 78% |
| 53 | 3.86 to 4.19 | 1.56 | 0.15 | 0.966 | Ge 80% |
| 54 | 3.91 to 4.23 | 1.54 | 0.17 | 0.965 | Ge 78% |
| 55 | 3.94 to 4.29 | 1.49 | 0.18 | 0.964 | Ge 77% |
| 56 | 3.96 to 4.33 | 1.47 | 0.14 | 0.963 | Ge 79% |
| 57 | 4.07 to 4.35 | 1.49 | 0.12 | 0.963 | Ge 79% |
| 58 | 4.10 to 4.39 | 1.50 | 0.13 | 0.962 | Ge 79% |
| 59 | 4.14 to 4.42 | 1.49 | 0.12 | 0.962 | Ge 80% |
| 60 | 4.18 to 4.45 | 1.44 | 0.16 | 0.961 | Ge 82% |
| 61 | 4.22 to 4.52 | 1.46 | 0.15 | 0.960 | Ge 81% |
| 62 | 4.30 to 4.54 | 1.44 | 0.16 | 0.960 | Ge 83% |
| 63 | 4.33 to 4.60 | 1.42 | 0.19 | 0.959 | Ge 83% |
| 64 | 4.35 to 4.62 | 1.43 | 0.15 | 0.958 | Ge 84% |
| 65 | 4.37 to 4.65 | 1.44 | 0.15 | 0.958 | Ge 84% |
| 66 | 4.42 to 4.69 | 1.42 | 0.15 | 0.957 | Ge 84% |
| 67 | 4.43 to 4.80 | 1.49 | 0.16 | 0.956 | Ge 82% |
| 68 | 4.48 to 4.90 | 1.49 | 0.13 | 0.956 | Ge 83% |
| 69 | 4.49 to 4.90 | 1.49 | 0.14 | 0.955 | Ge 83% |
| 70 | 4.53 to 5.04 | 1.53 | 0.12 | 0.954 | Ge 83% |
| 71 | 4.53 to 5.06 | 1.52 | 0.11 | 0.953 | Ge 82% |
| 72 | 4.57 to 5.07 | 1.56 | 0.12 | 0.952 | Ge 80% |
| 73 | 4.64 to 5.12 | 1.52 | 0.10 | 0.951 | Ge 79% |
| 74 | 4.66 to 5.17 | 1.53 | 0.11 | 0.950 | Ge 80% |
| 75 | 4.68 to 5.20 | 1.54 | 0.13 | 0.949 | Ge 78% |
| 76 | 4.82 to 5.31 | 1.52 | 0.09 | 0.947 | Ge 78% |
| 77 | 4.83 to 5.33 | 1.50 | 0.13 | 0.946 | Ge 83% |
| 78 | 4.86 to 5.41 | 1.53 | 0.08 | 0.945 | Ge 79% |
| 79 | 5.02 to 5.42 | 1.48 | 0.08 | 0.944 | Ge 80% |
| 80 | 5.06 to 5.47 | 1.54 | 0.10 | 0.943 | Ge 75% |
| 81 | 5.12 to 5.47 | 1.53 | 0.08 | 0.942 | Ge 74% |
| 82 | 5.16 to 5.52 | 1.53 | 0.10 | 0.941 | Ge 75% |
| 83 | 5.18 to 5.56 | 1.54 | 0.09 | 0.940 | Ge 71% |
| 84 | 5.25 to 5.61 | 1.55 | 0.07 | 0.939 | Ge 68% |
| 85 | 5.31 to 5.63 | 1.55 | 0.09 | 0.938 | Ge 66% |
| 86 | 5.36 to 5.66 | 1.57 | 0.10 | 0.937 | Ge 65% |
| 87 | 5.42 to 5.68 | 1.58 | 0.10 | 0.936 | Ge 70% |
| 88 | 5.45 to 5.72 | 1.55 | 0.10 | 0.935 | Ge 69% |
| 89 | 5.47 to 5.82 | 1.55 | 0.07 | 0.934 | Ge 72% |
| 90 | 5.63 to 5.85 | 1.54 | 0.07 | 0.933 | Ge 71% |
| 91 | 5.66 to 5.90 | 1.57 | 0.07 | 0.932 | Ge 73% |
| 92 | 5.69 to 5.92 | 1.56 | 0.10 | 0.931 | Ge 77% |
| 93 | 5.72 to 5.95 | 1.54 | 0.09 | 0.931 | Ge 78% |
| 94 | 5.75 to 5.98 | 1.55 | 0.09 | 0.930 | Ge 79% |
| 95 | 5.78 to 5.99 | 1.57 | 0.06 | 0.929 | Ge 78% |
| 96 | 5.82 to 6.06 | 1.56 | 0.08 | 0.928 | Ge 78% |
| 97 | 5.88 to 6.12 | 1.56 | 0.08 | 0.927 | Ge 77% |
| 98 | 5.89 to 6.15 | 1.57 | 0.09 | 0.926 | Ge 73% |
| 99 | 5.91 to 6.18 | 1.57 | 0.08 | 0.925 | Ge 69% |
| 100 | 5.93 to 6.29 | 1.57 | 0.15 | 0.924 | Ge 65% |
| 101 | 6.10 to 6.30 | 1.63 | 0.12 | 0.922 | Ge 70% |
| 102 | 6.11 to 6.33 | 1.60 | 0.15 | 0.921 | Ge 67% |
| 103 | 6.18 to 6.34 | 1.65 | 0.13 | 0.920 | Ge 71% |
| 104 | 6.20 to 6.40 | 1.65 | 0.12 | 0.919 | Ge 69% |
| 105 | 6.27 to 6.50 | 1.62 | 0.11 | 0.918 | Ge 69% |
| 106 | 6.29 to 6.64 | 1.61 | 0.12 | 0.917 | Ge 65% |
| 107 | 6.31 to 6.65 | 1.67 | 0.12 | 0.916 | Ge 65% |
| 108 | 6.34 to 6.68 | 1.67 | 0.09 | 0.915 | Ge 67% |
| 109 | 6.36 to 6.68 | 1.65 | 0.09 | 0.914 | Ge 61% |
| 110 | 6.42 to 6.77 | 1.67 | 0.11 | 0.913 | Ge 64% |
| 111 | 6.51 to 6.81 | 1.70 | 0.13 | 0.911 | Ge 55% |
| 112 | 6.58 to 6.91 | 1.73 | 0.15 | 0.909 | Ti 56% |
| 113 | 6.59 to 6.94 | 1.72 | 0.17 | 0.907 | Ti 58% |
| 114 | 6.67 to 6.98 | 1.76 | 0.13 | 0.906 | Ti 59% |
| 115 | 6.75 to 7.03 | 1.80 | 0.12 | 0.905 | Ti 59% |
| 116 | 6.77 to 7.08 | 1.76 | 0.12 | 0.904 | Ti 57% |
| 117 | 6.82 to 7.11 | 1.75 | 0.11 | 0.903 | Ti 58% |
| 118 | 6.86 to 7.16 | 1.76 | 0.13 | 0.902 | Ti 59% |
| 119 | 6.90 to 7.17 | 1.77 | 0.12 | 0.901 | Ti 57% |
| 120 | 6.91 to 7.20 | 1.75 | 0.16 | 0.900 | Ti 58% |
| 121 | 6.97 to 7.25 | 1.77 | 0.12 | 0.899 | Ti 59% |
| 122 | 6.98 to 7.27 | 1.77 | 0.13 | 0.898 | Ti 56% |
| 123 | 6.98 to 7.30 | 1.74 | 0.11 | 0.897 | Ti 55% |
| 124 | 7.03 to 7.35 | 1.69 | 0.14 | 0.896 | Ti 57% |
| 125 | 7.06 to 7.46 | 1.69 | 0.11 | 0.895 | Ti 61% |
| 126 | 7.10 to 7.47 | 1.66 | 0.13 | 0.894 | Ti 63% |
| 127 | 7.13 to 7.50 | 1.64 | 0.11 | 0.892 | Ti 64% |
| 128 | 7.15 to 7.53 | 1.66 | 0.14 | 0.891 | Ti 64% |
| 129 | 7.26 to 7.58 | 1.59 | 0.15 | 0.890 | Ti 60% |
| 130 | 7.30 to 7.59 | 1.60 | 0.17 | 0.889 | Ti 61% |
| 131 | 7.35 to 7.64 | 1.58 | 0.22 | 0.888 | Ti 58% |
| 132 | 7.45 to 7.70 | 1.54 | 0.23 | 0.886 | Ti 59% |
| 133 | 7.54 to 7.74 | 1.65 | 0.16 | 0.885 | Ti 60% |
| 134 | 7.55 to 7.77 | 1.59 | 0.20 | 0.883 | Ti 57% |
| 135 | 7.62 to 7.80 | 1.66 | 0.16 | 0.882 | Ti 58% |
| 136 | 7.65 to 7.85 | 1.65 | 0.14 | 0.881 | Ti 62% |
| 137 | 7.70 to 7.91 | 1.62 | 0.16 | 0.879 | Ti 62% |
| 138 | 7.72 to 8.00 | 1.70 | 0.09 | 0.878 | Ti 62% |
| 139 | 7.86 to 8.08 | 1.65 | 0.09 | 0.876 | Ti 59% |
| 140 | 7.90 to 8.12 | 1.66 | 0.11 | 0.874 | Ti 60% |
| 141 | 7.91 to 8.16 | 1.67 | 0.12 | 0.873 | Ti 61% |
| 142 | 7.93 to 8.26 | 1.65 | 0.11 | 0.871 | Ti 63% |
| 143 | 7.97 to 8.31 | 1.66 | 0.07 | 0.870 | Ti 64% |
| 144 | 8.01 to 8.34 | 1.66 | 0.07 | 0.869 | Ti 62% |
| 145 | 8.04 to 8.40 | 1.64 | 0.10 | 0.867 | Ti 61% |
| 146 | 8.08 to 8.42 | 1.67 | 0.11 | 0.866 | Ti 62% |
| 147 | 8.18 to 8.49 | 1.66 | 0.09 | 0.864 | Ti 63% |
| 148 | 8.21 to 8.62 | 1.65 | 0.06 | 0.862 | Ti 63% |
| 149 | 8.22 to 8.72 | 1.60 | 0.08 | 0.860 | Ti 53% |
| 150 | 8.35 to 8.78 | 1.58 | 0.06 | 0.858 | Ti 57% |
| 151 | 8.45 to 8.79 | 1.55 | 0.07 | 0.855 | Ti 61% |
| 152 | 8.69 to 8.81 | 1.46 | 0.05 | 0.852 | Ti 80% |
| 153 | 8.74 to 8.86 | 1.49 | 0.07 | 0.850 | Ti 79% |
| 154 | 8.89 to 9.47 | 1.33 | 0.20 | 0.833 | Ti 68% |
| 155 | 9.42 to 9.63 | 1.36 | 0.21 | 0.828 | Ti 69% |
| 156 | 9.55 to 10.05 | 1.51 | 0.05 | 0.819 | Ti 70% |

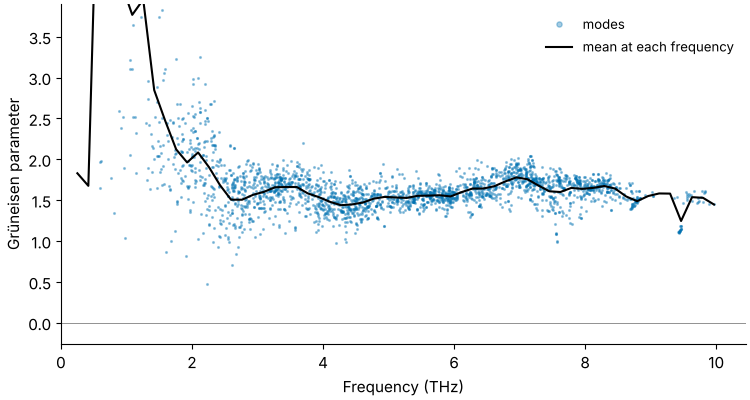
The volume Grüneisen parameters of 2,500 modes of S8 picked at random from the mesh, of which 22 lie outside the plot. A positive one softens as the crystal swells. Modes with a negative one hold 0.0% of the heat capacity at 300 K.

#### Expansion to first order

Warming at a fixed cell builds up a thermal pressure, positive in compression, whose slope with temperature is Σ c·γᵢ/V over the modes, where c is a mode's heat capacity. Letting the cell yield turns that into α = S·Σ c·γ/V. At 300 K, Cv = 2.8106 k per atom and V = 18.496 Å³ per atom, so Cv/V = 2.0980 MPa/K.

| Direction | γ, weighted by heat capacity | Thermal pressure's slope (MPa/K) | α (10⁻⁶/K) |
| --- | --- | --- | --- |
| xx | 1.273 | 2.670 | 8.11 |
| yy | 1.861 | 3.904 | 13.40 |
| zz | 1.885 | 3.955 | 17.72 |
| yz | 0.000 | 0.000 | 0.00 |
| xz | −0.217 | −0.455 | −11.12 |
| xy | 0.000 | 0.000 | 0.00 |

The first three add up to a volume coefficient of 39.2×10⁻⁶/K, and the shears are engineering strains. The tensor's principal values are 5.6, 13.4, 20.3×10⁻⁶/K. Zero-point motion alone swells the static cell by 0.50% in volume. The heat capacity at constant pressure adds T·V·α·C·α, which is 0.0600 k per atom at 300 K.

| T (K) | γ = αBV/Cv | α along a (10⁻⁶/K) | along b | along c | α volume | Volume over the static one (%) | Cp (J/(K mol of atoms)) |
| --- | --- | --- | --- | --- | --- | --- | --- |
| 30 | 1.941 | −0.23 | 1.44 | 4.22 | 5.03 | 0.509 | 2.464 |
| 40 | 1.816 | 0.87 | 2.24 | 5.91 | 8.51 | 0.516 | 4.461 |
| 50 | 1.745 | 1.95 | 3.24 | 7.48 | 12.10 | 0.526 | 6.605 |
| 75 | 1.663 | 4.06 | 5.99 | 10.84 | 20.21 | 0.567 | 11.593 |
| 100 | 1.633 | 5.42 | 8.26 | 13.28 | 26.22 | 0.626 | 15.354 |
| 125 | 1.618 | 6.30 | 9.87 | 14.95 | 30.34 | 0.697 | 17.961 |
| 150 | 1.611 | 6.88 | 10.97 | 16.09 | 33.14 | 0.776 | 19.754 |
| 200 | 1.603 | 7.55 | 12.29 | 17.43 | 36.46 | 0.951 | 21.926 |
| 250 | 1.600 | 7.91 | 13.00 | 18.15 | 38.22 | 1.138 | 23.126 |
| 300 | 1.598 | 8.12 | 13.40 | 18.56 | 39.24 | 1.332 | 23.867 |
| 350 | 1.596 | 8.24 | 13.66 | 18.82 | 39.89 | 1.530 | 24.369 |
| 400 | 1.596 | 8.33 | 13.83 | 19.00 | 40.31 | 1.731 | 24.735 |
| 450 | 1.595 | 8.39 | 13.95 | 19.12 | 40.61 | 1.933 | 25.020 |
| 500 | 1.595 | 8.43 | 14.04 | 19.20 | 40.83 | 2.137 | 25.253 |
| 600 | 1.594 | 8.49 | 14.15 | 19.32 | 41.11 | 2.547 | 25.624 |
| 700 | 1.594 | 8.53 | 14.22 | 19.39 | 41.29 | 2.959 | 25.925 |
| 800 | 1.594 | 8.55 | 14.27 | 19.44 | 41.40 | 3.372 | 26.187 |
| 900 | 1.594 | 8.56 | 14.30 | 19.47 | 41.48 | 3.787 | 26.426 |
| 1000 | 1.594 | 8.58 | 14.32 | 19.49 | 41.54 | 4.202 | 26.651 |

Under 30 K the mesh is too coarse for the few modes that count.

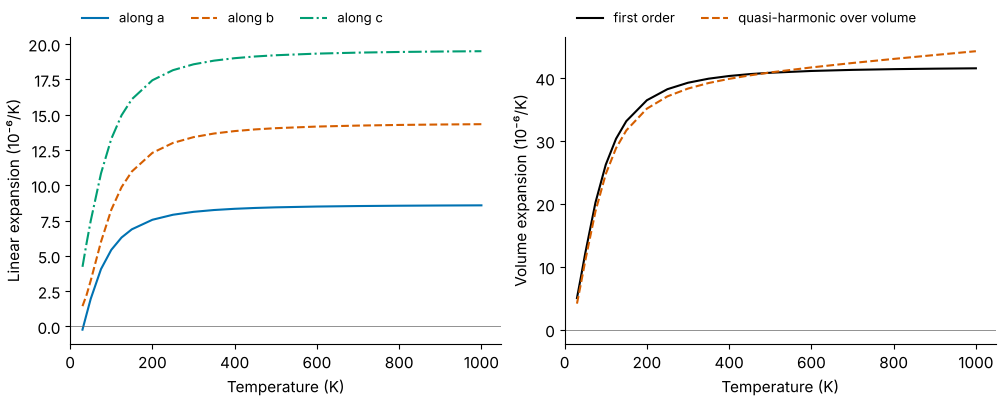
The coefficients of thermal expansion of S8, along the conventional cell's axes to first order (left) and of its volume (right). The quasi-harmonic curve ends where its least free energy leaves the volumes in the fit, or at 1,000 K.

#### The quasi-harmonic approximation over volume

At each of these volumes the cell's shape and the atoms were relaxed in the static potential, and the phonons were calculated again. Energies are in meV per atom, the static one being measured from the static minimum.

| Change (%) | Volume (Å³/atom) | Static energy | Static pressure (GPa) | Lowest mode (THz) | Mean (THz) | Phonons' free energy at 0 K | 300 K | 600 K | 900 K | In the fit |
| --- | --- | --- | --- | --- | --- | --- | --- | --- | --- | --- |
| −3.5 | 17.848 | 6.49 | 3.323 | 0.29i | 5.471 | 33.94 | −15.23 | −142.23 | −308.86 | no |
| −2.0 | 18.126 | 2.06 | 1.819 | 0.14 | 5.353 | 33.21 | −17.06 | −145.71 | −314.06 | yes |
| −1.0 | 18.311 | 0.50 | 0.882 | 0.20 | 5.275 | 32.72 | −18.30 | −148.08 | −317.57 | yes |
| 0.0 | 18.496 | 0.00 | 0.000 | 0.31 | 5.196 | 32.23 | −19.52 | −150.40 | −321.02 | yes |
| 1.0 | 18.681 | 0.48 | −0.826 | 0.31 | 5.118 | 31.75 | −20.76 | −152.76 | −324.53 | yes |
| 2.0 | 18.866 | 1.89 | −1.603 | 0.30 | 5.044 | 31.29 | −21.98 | −155.10 | −328.01 | yes |
| 3.5 | 19.143 | 5.61 | −2.683 | 0.29 | 4.938 | 30.63 | −23.80 | −158.59 | −333.20 | yes |
| 5.0 | 19.420 | 11.11 | −3.651 | 0.29 | 4.836 | 30.00 | −25.57 | −162.00 | −338.28 | yes |
| 7.0 | 19.790 | 20.89 | −4.795 | 0.26 | 4.709 | 29.21 | −27.84 | −166.37 | −344.78 | yes |
| 9.5 | 20.253 | 36.53 | −5.995 | 0.22 | 4.567 | 28.33 | −30.52 | −171.54 | −352.48 | yes |

Modes that are imaginary or under 0.1 THz are left out of the sums, and take their entropy with them. So the fit uses the longest run of volumes round the static one in which a real lowest mode keeps a third of its frequency, the share that is left out changes by under 0.05%, the cell relaxed, and the results lie on smooth curves.

The static energy is fitted by a third-order Birch–Murnaghan curve, which gives the calculated pressures within 0.03 GPa, and the phonons' free energy by a parabola, which misses it at 300 K by at most 0.035 meV per atom. Their sum F is least at the equilibrium volume. There B = V·∂²F/∂V², α = (∂s/∂V)/B with s the entropy, and Cp = Cv + T·V·B·α².

| T (K) | Volume (Å³/atom) | B (GPa) | α volume (10⁻⁶/K) | The same to first order | Cp (J/(K mol of atoms)) |
| --- | --- | --- | --- | --- | --- |
| 0 | 18.5857 | 84.8 | 0.0 | 0.0 | 0.000 |
| 50 | 18.5889 | 84.6 | 10.9 | 12.1 | 6.688 |
| 75 | 18.5958 | 84.4 | 18.8 | 20.2 | 11.695 |
| 100 | 18.6060 | 84.1 | 24.7 | 26.2 | 15.449 |
| 125 | 18.6187 | 83.8 | 28.8 | 30.3 | 18.038 |
| 150 | 18.6325 | 83.5 | 31.7 | 33.1 | 19.812 |
| 200 | 18.6639 | 82.8 | 35.1 | 36.5 | 21.946 |
| 250 | 18.6979 | 82.1 | 37.1 | 38.2 | 23.115 |
| 300 | 18.7330 | 81.4 | 38.3 | 39.2 | 23.829 |
| 350 | 18.7697 | 80.7 | 39.2 | 39.9 | 24.307 |
| 400 | 18.8064 | 80.0 | 39.9 | 40.3 | 24.653 |
| 450 | 18.8442 | 79.3 | 40.4 | 40.6 | 24.919 |
| 500 | 18.8830 | 78.5 | 40.9 | 40.8 | 25.136 |
| 600 | 18.9606 | 77.1 | 41.7 | 41.1 | 25.479 |
| 700 | 19.0409 | 75.7 | 42.4 | 41.3 | 25.757 |
| 800 | 19.1223 | 74.4 | 43.0 | 41.4 | 26.000 |
| 900 | 19.2052 | 73.0 | 43.6 | 41.5 | 26.226 |
| 1000 | 19.2898 | 71.6 | 44.3 | 41.5 | 26.441 |

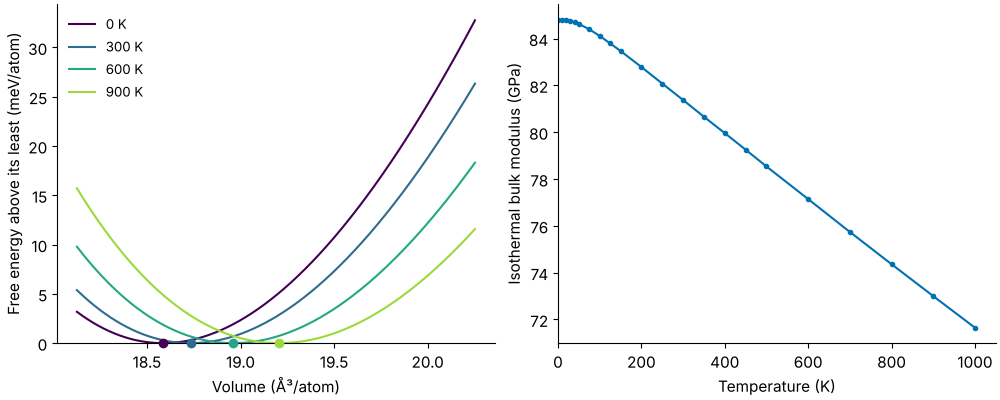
The fitted quasi-harmonic free energy of S8 against volume, each curve measured from its own lowest value, with a dot on each minimum that lies inside the range (left). The bulk modulus is the curvature at the minimum (right).

#### Error bars

The first-order calculation was repeated with a supercell of 1456 atoms, a mesh of 14×6×2 and strains of ±1.0%. Its lowest mode is 0.41 THz. At 300 K the two runs give the following.

| Run | α along a (10⁻⁶/K) | along b | along c | α volume | γ = αBV/Cv | Static B (GPa) | Cp (J/(K mol of atoms)) | Entropy (J/(K mol of atoms)) |
| --- | --- | --- | --- | --- | --- | --- | --- | --- |
| Main | 8.12 | 13.40 | 18.56 | 39.24 | 1.60 | 85.41 | 23.87 | 32.86 |
| Repeated | 8.29 | 12.97 | 17.97 | 38.45 | 1.57 | 85.49 | 23.84 | 32.86 |

The fit over volume was repeated without an outer volume.

| Fit | B (GPa) | α volume (10⁻⁶/K) |
| --- | --- | --- |
| All volumes | 81.37 | 38.32 |
| Without the smallest | 81.72 | 38.42 |
| Without the largest | 80.84 | 38.48 |

| Value | Source | Arithmetic | Change |
| --- | --- | --- | --- |
| Volume expansion, first order (10⁻⁶/K) | supercell, mesh and strain | 38.45 − 39.24 | −0.79 |
| Volume expansion, first order (10⁻⁶/K) | the two theories | 38.32 − 39.24 | −0.92 |
| Volume expansion, quasi-harmonic over volume (10⁻⁶/K) | the two theories | 39.24 − 38.32 | 0.92 |
| Volume expansion, quasi-harmonic over volume (10⁻⁶/K) | the fit's range | 38.48 − 38.32 | 0.16 |
| Grüneisen parameter, αBV/Cv | supercell, mesh and strain | 1.57 − 1.60 | −0.03 |
| Grüneisen parameter, αBV/Cv | the two theories | −0.92 × 0.0407, which is BV/Cv in 10⁶ K | −0.04 |
| Cp (J/(K mol of atoms)) | supercell, mesh and strain | 23.84 − 23.87 | −0.03 |
| Cp (J/(K mol of atoms)) | the expansion's bar | 2 × 1.21/39.24 × 0.50, which is Cp − Cv | 0.03 |
| Vibrational entropy (J/(K mol of atoms)) | supercell, mesh and strain | 32.86 − 32.86 | 0.00 |
| Static bulk modulus (GPa) | supercell, mesh and strain | 85.49 − 85.41 | 0.08 |
| Bulk modulus, quasi-harmonic over volume (GPa) | the fit's range | 80.84 − 81.37 | −0.53 |

A value's bar is the root of the sum of the squares of its changes, and at least one in the last place that is printed.

### The polymorph's values

| At 300 K | Value | Error bar | The bar covers |
| --- | --- | --- | --- |
| Volume expansion, first order (10⁻⁶/K) | 39.2 | ±1.2 | supercell, mesh and strain; the two theories |
| Volume expansion, quasi-harmonic over volume (10⁻⁶/K) | 38.3 | ±0.9 | the two theories; the fit's range |
| Grüneisen parameter, αBV/Cv | 1.60 | ±0.05 | supercell, mesh and strain; the two theories |
| Cp (J/(K mol of atoms)) | 23.87 | ±0.04 | supercell, mesh and strain; the expansion's bar |
| Vibrational entropy (J/(K mol of atoms)) | 32.86 | ±0.01 | supercell, mesh and strain |
| Static bulk modulus (GPa) | 85.4 | ±0.1 | supercell, mesh and strain |
| Bulk modulus, quasi-harmonic over volume (GPa) | 81.4 | ±0.5 | the fit's range |
| Cp (J/(g K)) | 0.341 | ±0.001 | supercell, mesh and strain; the expansion's bar |
| Debye temperature of the hot limit, from the mean square frequency (K) | 347 | not calculated | nothing |

The linear expansion of S8 at 300 K, to first order and in 10⁻⁶/K, is:

| Run | Along a | Along b | Along c | Least principal value | Middle | Greatest |
| --- | --- | --- | --- | --- | --- | --- |
| Main | 8.1 | 13.4 | 18.6 | 5.6 | 13.4 | 20.3 |
| Repeated with other settings | 8.3 | 13.0 | 18.0 | 5.9 | 13.0 | 19.6 |

No bar covers anharmonicity beyond the quasi-harmonic level or the functional's error. Values above room temperature assume that the phase survives. The electrons' heat capacity is left out.

## Inelastic neutron scattering of polymorph S8

The phonons here are calculated in the learned interatomic potential that was used for the structure search.

A neutron that creates a phonon loses that phonon's energy, so the scattering at each momentum transfer Q maps the spectrum. For one mode of angular frequency ω and eigenvector e, the strength is |Σ b·exp(−Q·U·Q/2)·(Q·e)/√m|²·(n + 1)·ħ/(2ω). Σ runs over the primitive cell's N atoms, b is the natural element's coherent scattering length in pymatgen's table, U the atom's mean square displacement, m its mass and n the mode's occupation. The dynamical matrix is taken at Q with the atoms' positions in its phases, so e already holds the phase factor through which the atoms interfere. S(Q, E) is the sum of the strengths in an energy bin, averaged over the directions of Q, and divided by N and by the bin's width. Modes under 0.1 THz are left out.

### Polymorph S8

The phonons are the learned potential's, from a supercell of 2340 atoms. In each of 40 shells of Q, 0.25 1/Å thick, 100 vectors were drawn at random. The table gives S(Q, E) in thousandths of fm² per meV and atom, averaged over ranges of Q in 1/Å. Empty rows are skipped. Below the optical modes the scattering comes from few of the vectors, and is the least sure. Warming fills the low modes, but its thermal factor also weakens every one-phonon line, so the warm spectrum can lie under the cold one at high energies.

| Energy (meV) | 20 K, Q 0 to 2 | 20 K, Q 2 to 4 | 20 K, Q 4 to 6 | 20 K, Q 6 to 8 | 20 K, Q 8 to 10 | 300 K, Q 2 to 10 |
| --- | --- | --- | --- | --- | --- | --- |
| 0.0 to 1.1 | 0.0 | 0.0 | 3.2 | 0.0 | 10.8 | 31.1 |
| 1.1 to 2.2 | 1.1 | 3.6 | 13.9 | 15.7 | 14.9 | 87.3 |
| 2.2 to 3.2 | 0.9 | 9.4 | 14.5 | 33.5 | 47.3 | 139.2 |
| 3.2 to 4.3 | 1.1 | 8.7 | 20.1 | 46.1 | 54.9 | 135.1 |
| 4.3 to 5.4 | 1.7 | 20.8 | 48.7 | 97.3 | 137.0 | 242.8 |
| 5.4 to 6.5 | 1.7 | 21.5 | 56.6 | 101.9 | 152.9 | 245.0 |
| 6.5 to 7.6 | 2.1 | 27.2 | 67.5 | 126.2 | 178.6 | 268.0 |
| 7.6 to 8.6 | 2.9 | 36.7 | 87.6 | 171.5 | 242.6 | 324.7 |
| 8.6 to 9.7 | 3.1 | 36.3 | 87.9 | 157.6 | 237.2 | 288.8 |
| 9.7 to 10.8 | 3.3 | 36.3 | 83.0 | 155.1 | 236.0 | 269.5 |
| 10.8 to 11.9 | 4.0 | 38.4 | 96.9 | 183.4 | 278.6 | 297.7 |
| 11.9 to 13.0 | 4.5 | 40.4 | 103.0 | 191.9 | 288.0 | 290.8 |
| 13.0 to 14.0 | 4.8 | 40.0 | 98.3 | 189.0 | 296.6 | 272.4 |
| 14.0 to 15.1 | 5.0 | 33.3 | 85.5 | 156.6 | 253.3 | 222.8 |
| 15.1 to 16.2 | 4.9 | 31.4 | 83.2 | 151.6 | 242.5 | 204.6 |
| 16.2 to 17.3 | 5.4 | 32.9 | 87.5 | 159.6 | 247.1 | 205.7 |
| 17.3 to 18.4 | 5.9 | 37.3 | 98.1 | 182.9 | 294.3 | 229.7 |
| 18.4 to 19.5 | 5.2 | 32.3 | 91.3 | 167.1 | 262.6 | 199.9 |
| 19.5 to 20.5 | 2.9 | 18.1 | 52.0 | 94.2 | 145.5 | 107.5 |
| 20.5 to 21.6 | 3.3 | 19.8 | 50.6 | 95.7 | 152.9 | 103.2 |
| 21.6 to 22.7 | 5.0 | 20.4 | 54.9 | 106.6 | 171.9 | 112.5 |
| 22.7 to 23.8 | 4.3 | 18.4 | 56.7 | 99.6 | 166.4 | 105.9 |
| 23.8 to 24.9 | 5.3 | 23.2 | 70.1 | 129.2 | 200.9 | 126.3 |
| 24.9 to 25.9 | 3.1 | 13.6 | 39.7 | 71.4 | 119.2 | 73.2 |
| 25.9 to 27.0 | 4.4 | 17.7 | 47.6 | 91.8 | 150.4 | 91.5 |
| 27.0 to 28.1 | 1.9 | 10.3 | 27.8 | 54.3 | 84.3 | 51.4 |
| 28.1 to 29.2 | 1.6 | 13.4 | 33.7 | 62.8 | 94.2 | 58.4 |
| 29.2 to 30.3 | 1.7 | 14.9 | 39.1 | 71.2 | 108.9 | 66.1 |
| 30.3 to 31.3 | 1.3 | 10.6 | 28.0 | 54.7 | 81.9 | 48.3 |
| 31.3 to 32.4 | 1.1 | 10.1 | 27.9 | 50.1 | 78.6 | 45.2 |
| 32.4 to 33.5 | 0.6 | 9.9 | 24.5 | 44.8 | 69.3 | 39.7 |
| 33.5 to 34.6 | 0.5 | 8.2 | 21.1 | 38.6 | 61.3 | 34.3 |
| 34.6 to 35.7 | 0.4 | 5.8 | 14.7 | 31.3 | 44.1 | 24.9 |
| 35.7 to 36.7 | 0.2 | 3.9 | 10.3 | 20.0 | 29.0 | 16.4 |
| 36.7 to 37.8 | 0.0 | 0.3 | 0.7 | 1.4 | 1.6 | 1.0 |
| 37.8 to 38.9 | 0.0 | 0.3 | 0.7 | 1.4 | 2.3 | 1.1 |
| 38.9 to 40.0 | 0.1 | 2.6 | 6.3 | 11.9 | 17.6 | 9.5 |
| 40.0 to 41.1 | 0.0 | 1.1 | 2.7 | 4.8 | 6.7 | 3.6 |
| 41.1 to 42.1 | 0.0 | 0.2 | 0.3 | 0.6 | 0.7 | 0.4 |

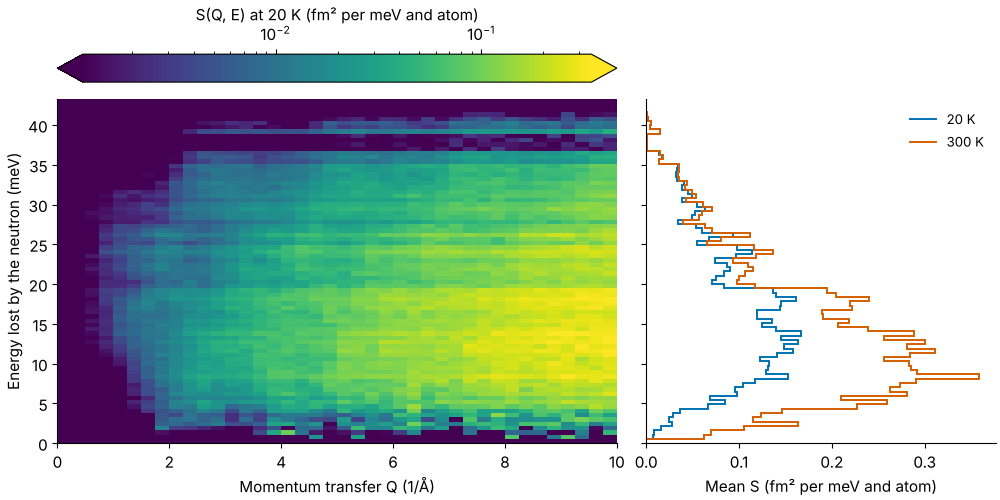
The coherent one-phonon scattering by a powder of S8 at 20 K (left, on a logarithmic scale), and its mean over Q from 2 to 10 1/Å at two temperatures (right). The speckle comes from sampling 100 vectors in each shell of Q.

These are the peaks of the mean spectrum at 20 K. A peak is a bin, 0.54 meV wide, that stands over three combined standard errors above the dip between it and any higher one. The search starts after the first bin that lies wholly above 0.1 THz, and at most the ten highest are listed.

| Energy (meV) | THz | S (fm² per meV and atom) | Standard error of S over ten batches of directions |
| --- | --- | --- | --- |
| 5.1 | 1.24 | 0.0849 | ±0.0026 |
| 8.4 | 2.02 | 0.1525 | ±0.0031 |
| 12.7 | 3.07 | 0.1638 | ±0.0029 |
| 13.8 | 3.33 | 0.1671 | ±0.0036 |
| 15.4 | 3.72 | 0.1353 | ±0.0021 |
| 18.1 | 4.38 | 0.1616 | ±0.0019 |
| 21.9 | 5.29 | 0.0904 | ±0.0024 |
| 24.0 | 5.81 | 0.1142 | ±0.0024 |
| 26.2 | 6.34 | 0.0939 | ±0.0024 |
| 29.4 | 7.12 | 0.0628 | ±0.0009 |

### Limits

The bars cover the sampling alone. Incoherent scattering, absorption, scattering by several phonons and the modes' widths are left out, as is which Q and E an instrument can reach.

## Powder patterns and thermal motion of polymorph S8

DFT here is VASP in r²SCAN+rVV10.

The phonons here are calculated in the learned interatomic potential that was used for the structure search.

A powder pattern is how a laboratory would recognise the phase. The lines' places follow from the cell by Bragg's law, λ = 2d sin θ, and their strengths from the structure factor F = Σ f·exp(−2π² g·U·g)·exp(2πi g·r), summed over the atoms. Here g is the reciprocal vector of length 1/d, r an atom's place, U its tensor of mean square displacements, and f its scattering strength. For X-rays f starts at the atomic number and falls with sin θ/λ, and for neutrons it's a fixed length, which doesn't grow with the atomic number. Both come from standard tables for neutral, natural atoms. The wavelength is set to λ = 1.5406 Å (copper Kα₁) throughout.

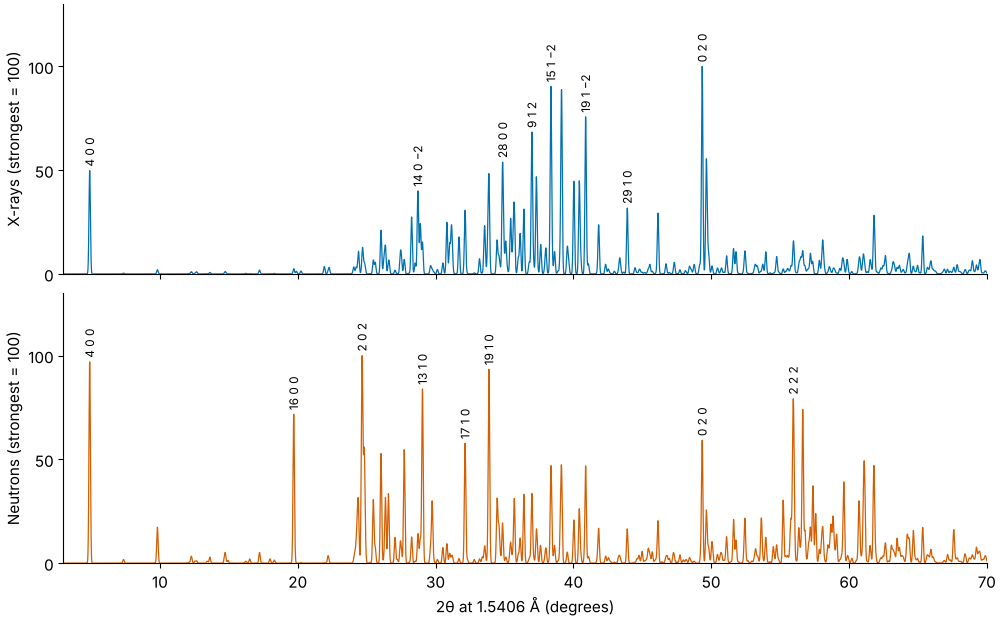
The calculated powder pattern of S8, for X-rays (top) and neutrons (bottom). Lines are given a full width of 0.12°, and some strong peaks are labelled, in the conventional cell of S8, by the reflection that adds the most at their top.

### Polymorph S8

DFT's static cell, in Cm, has a = 72.065, b = 3.673 and c = 7.295 Å, with α = 90.0°, β = 94.7° and γ = 90.0°. The thermal strain comes from the learned potential's phonons in twelve strained cells. To first order it is the elastic compliance times Σ E·γ/V, where E is a mode's energy with its zero-point part, γ its Grüneisen tensor and V the volume. At 300 K that gives 0.27%, 0.46% and 0.62% along a, b and c. The cell then has a = 72.263, b = 3.690 and c = 7.341 Å, with α = 90.0°, β = 94.8° and γ = 90.0°, which is 1.3% larger in volume. The fractional coordinates are left as DFT's.

#### Thermal motion

An atom of mass m has U = Σ E·e·e*/(m·ω²), averaged over the mesh's wave vectors and summed over the branches, where E is a mode's energy with its zero-point part and e the atom's part of its eigenvector. These come from the learned potential's harmonic phonons, on a mesh of 18×10×2. A finite mesh misses a little of the longest waves' motion. At 300 K the distinct sites have the following, in Å², with B = 8π²U for the mean.

| Element and Wyckoff letter | x | y | z | Least U | Middle | Greatest | Mean U | B |
| --- | --- | --- | --- | --- | --- | --- | --- | --- |
| Ti a | 0.6522 | 0.5000 | 0.6071 | 0.0041 | 0.0049 | 0.0051 | 0.0047 | 0.37 |
| Ti a | 0.5551 | 0.5000 | 0.7791 | 0.0054 | 0.0056 | 0.0064 | 0.0058 | 0.46 |
| Ti a | 0.7724 | 0.0000 | 0.5530 | 0.0061 | 0.0070 | 0.0188 | 0.0106 | 0.84 |
| Ti a | 0.5955 | 0.0000 | 0.8148 | 0.0048 | 0.0049 | 0.0051 | 0.0049 | 0.39 |
| Ti a | 0.9014 | 0.5000 | 0.9114 | 0.0042 | 0.0048 | 0.0052 | 0.0047 | 0.37 |
| Ti a | 0.8067 | 0.5000 | 0.5882 | 0.0045 | 0.0060 | 0.0064 | 0.0057 | 0.45 |
| Ti a | 0.5283 | 0.0000 | 0.5107 | 0.0049 | 0.0059 | 0.0066 | 0.0058 | 0.46 |
| Ti a | 0.8447 | 0.0000 | 0.6162 | 0.0049 | 0.0051 | 0.0059 | 0.0053 | 0.42 |
| Ti a | 0.6532 | 0.5000 | 0.1077 | 0.0061 | 0.0062 | 0.0063 | 0.0062 | 0.49 |
| Ti a | 0.5551 | 0.5000 | 0.2830 | 0.0054 | 0.0056 | 0.0064 | 0.0058 | 0.46 |
| Ti a | 0.7691 | 0.0000 | 0.0733 | 0.0059 | 0.0075 | 0.0114 | 0.0083 | 0.65 |
| Ti a | 0.5955 | 0.0000 | 0.3098 | 0.0048 | 0.0049 | 0.0051 | 0.0049 | 0.39 |
| Ti a | 0.9022 | 0.5000 | 0.4122 | 0.0060 | 0.0061 | 0.0062 | 0.0061 | 0.48 |
| Ti a | 0.8052 | 0.5000 | 0.0831 | 0.0047 | 0.0055 | 0.0068 | 0.0057 | 0.45 |
| Ti a | 0.5251 | 0.0000 | 0.0082 | 0.0066 | 0.0080 | 0.0080 | 0.0075 | 0.59 |
| Ti a | 0.8447 | 0.0000 | 0.1149 | 0.0049 | 0.0052 | 0.0058 | 0.0053 | 0.42 |
| Ge a | 0.6640 | 0.0000 | 0.8630 | 0.0057 | 0.0060 | 0.0097 | 0.0071 | 0.56 |
| Ge a | 0.5632 | 0.0000 | 0.5375 | 0.0046 | 0.0054 | 0.0062 | 0.0054 | 0.43 |
| Ge a | 0.7426 | 0.5000 | 0.0172 | 0.0066 | 0.0097 | 0.0104 | 0.0089 | 0.70 |
| Ge a | 0.6869 | 0.5000 | 0.8160 | 0.0068 | 0.0083 | 0.0130 | 0.0093 | 0.74 |
| Ge a | 0.7735 | 0.5000 | 0.8148 | 0.0060 | 0.0068 | 0.0151 | 0.0093 | 0.73 |
| Ge a | 0.5872 | 0.5000 | 0.5557 | 0.0042 | 0.0053 | 0.0068 | 0.0054 | 0.43 |
| Ge a | 0.6244 | 0.0000 | 0.5846 | 0.0047 | 0.0055 | 0.0057 | 0.0053 | 0.42 |
| Ge a | 0.6244 | 0.5000 | 0.8360 | 0.0050 | 0.0054 | 0.0062 | 0.0056 | 0.44 |
| Ge a | 0.9133 | 0.0000 | 0.6754 | 0.0056 | 0.0059 | 0.0096 | 0.0070 | 0.56 |
| Ge a | 0.8038 | 0.0000 | 0.8364 | 0.0049 | 0.0054 | 0.0404 | 0.0169 | 1.33 |
| Ge a | 0.9955 | 0.5000 | 0.6728 | 0.0059 | 0.0083 | 0.0142 | 0.0095 | 0.75 |
| Ge a | 0.9362 | 0.5000 | 0.7608 | 0.0065 | 0.0079 | 0.0126 | 0.0090 | 0.71 |
| Ge a | 0.5187 | 0.5000 | 0.7494 | 0.0055 | 0.0070 | 0.0079 | 0.0068 | 0.54 |
| Ge a | 0.8341 | 0.5000 | 0.8579 | 0.0047 | 0.0068 | 0.0081 | 0.0065 | 0.52 |
| Ge a | 0.8734 | 0.0000 | 0.8889 | 0.0052 | 0.0053 | 0.0063 | 0.0056 | 0.44 |
| Ge a | 0.8734 | 0.5000 | 0.6397 | 0.0052 | 0.0054 | 0.0064 | 0.0057 | 0.45 |
| Ge a | 0.6645 | 0.0000 | 0.3714 | 0.0059 | 0.0059 | 0.0097 | 0.0072 | 0.57 |
| Ge a | 0.5608 | 0.0000 | 0.0358 | 0.0046 | 0.0060 | 0.0076 | 0.0061 | 0.48 |
| Ge a | 0.7467 | 0.5000 | 0.3604 | 0.0071 | 0.0111 | 0.0190 | 0.0124 | 0.98 |
| Ge a | 0.6872 | 0.5000 | 0.4645 | 0.0067 | 0.0081 | 0.0134 | 0.0094 | 0.74 |
| Ge a | 0.7808 | 0.5000 | 0.3225 | 0.0052 | 0.0059 | 0.0119 | 0.0077 | 0.61 |
| Ge a | 0.5858 | 0.5000 | 0.0548 | 0.0046 | 0.0050 | 0.0071 | 0.0056 | 0.44 |
| Ge a | 0.6249 | 0.0000 | 0.0853 | 0.0051 | 0.0052 | 0.0065 | 0.0056 | 0.44 |
| Ge a | 0.6244 | 0.5000 | 0.3336 | 0.0050 | 0.0054 | 0.0062 | 0.0056 | 0.44 |
| Ge a | 0.9134 | 0.0000 | 0.1665 | 0.0056 | 0.0059 | 0.0096 | 0.0070 | 0.56 |
| Ge a | 0.8113 | 0.0000 | 0.3398 | 0.0043 | 0.0058 | 0.0165 | 0.0089 | 0.70 |
| Ge a | 0.9955 | 0.5000 | 0.2984 | 0.0059 | 0.0083 | 0.0142 | 0.0095 | 0.75 |
| Ge a | 0.9362 | 0.5000 | 0.1154 | 0.0065 | 0.0079 | 0.0126 | 0.0090 | 0.71 |
| Ge a | 0.5186 | 0.5000 | 0.2568 | 0.0055 | 0.0070 | 0.0079 | 0.0068 | 0.54 |
| Ge a | 0.8370 | 0.5000 | 0.3591 | 0.0053 | 0.0055 | 0.0077 | 0.0062 | 0.49 |
| Ge a | 0.8741 | 0.0000 | 0.3892 | 0.0052 | 0.0054 | 0.0066 | 0.0057 | 0.45 |
| Ge a | 0.8735 | 0.5000 | 0.1382 | 0.0052 | 0.0054 | 0.0065 | 0.0057 | 0.45 |
| Ba a | 0.7252 | 0.0000 | 0.6765 | 0.0107 | 0.0122 | 0.0180 | 0.0136 | 1.07 |
| Ba a | 0.9752 | 0.0000 | 0.9692 | 0.0083 | 0.0086 | 0.0103 | 0.0091 | 0.72 |
| Ba a | 0.7076 | 0.0000 | 0.1553 | 0.0084 | 0.0085 | 0.0122 | 0.0097 | 0.76 |
| Ba a | 0.9563 | 0.0000 | 0.4544 | 0.0085 | 0.0095 | 0.0111 | 0.0097 | 0.77 |

| T (K) | Mean U of Ti | Mean U of Ge | Mean U of Ba |
| --- | --- | --- | --- |
| 0 | 0.0019 | 0.0017 | 0.0016 |
| 100 | 0.0027 | 0.0030 | 0.0038 |
| 200 | 0.0043 | 0.0052 | 0.0071 |
| 300 | 0.0061 | 0.0076 | 0.0105 |
| 400 | 0.0079 | 0.0100 | 0.0140 |
| 600 | 0.0117 | 0.0148 | 0.0209 |
| 900 | 0.0175 | 0.0222 | 0.0313 |

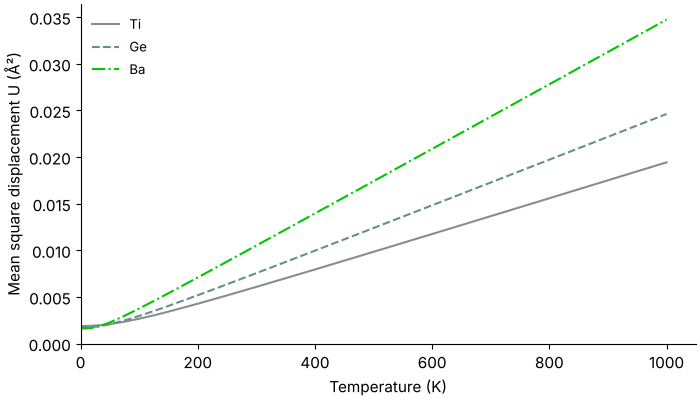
The harmonic mean square displacement along one direction in S8, averaged over directions and over each element's atoms. What remains at 0 K is zero-point motion.

#### The strongest X-ray line, worked through

For 0 2 0, d = 1.8452 Å, so 2θ = 49.35° and sin θ/λ = 0.2710 per Å. Each element's sum is over its atoms in the calculated cell of 52, and holds their phases and thermal factors.

| Element | f (electrons) | Sum, real part | Imaginary part |
| --- | --- | --- | --- |
| Ti | 13.98 | 15.480 | 0.000 |
| Ge | 23.10 | 30.788 | 0.000 |
| Ba | 40.21 | 3.784 | 0.000 |

Adding f times each sum gives |F| = 1079.7 electrons. The line's strength is |F|² times the number of equivalent reflections, 2, times the Lorentz and polarisation factor (1 + cos²2θ)/(sin²θ·cos θ) = 9.0. Neutrons have the same form without the factor 1 + cos²2θ.

#### Lines

From 2θ = 3.1° to 70°, 349 distinct reflections reach 1% of the strongest for X-rays or for neutrons. These are the 150 strongest. Reflections that overlap are listed apart.

| h k l | d (Å) | 2θ (°) | Equivalents | X-ray F (electrons) | X-ray strength (strongest = 100) | Neutron F (fm) | Neutron strength (strongest = 100) |
| --- | --- | --- | --- | --- | --- | --- | --- |
| 4 0 0 | 18.0014 | 4.91 | 2 | 69.4 | 50.1 | 30.2 | 100.0 |
| 8 0 0 | 9.0007 | 9.82 | 2 | 28.1 | 2.0 | 25.4 | 17.8 |
| 14 0 0 | 5.1432 | 17.23 | 2 | 47.9 | 1.9 | 24.3 | 5.3 |
| 16 0 0 | 4.5003 | 19.71 | 2 | 63.6 | 2.5 | 103.0 | 74.0 |
| 2 0 −2 | 3.6698 | 24.23 | 2 | 88.4 | 3.2 | 39.3 | 7.2 |
| 0 0 2 | 3.6573 | 24.32 | 2 | 28.4 | 0.3 | 55.4 | 14.2 |
| 3 1 0 | 3.6475 | 24.38 | 4 | 69.3 | 3.8 | 30.4 | 8.5 |
| 4 0 −2 | 3.6446 | 24.40 | 2 | 68.6 | 1.9 | 63.8 | 18.8 |
| 18 0 −1 | 3.6415 | 24.42 | 2 | 122.1 | 5.9 | 11.0 | 0.6 |
| 2 0 2 | 3.6080 | 24.65 | 2 | 67.1 | 1.8 | 129.0 | 75.2 |
| 20 0 0 | 3.6003 | 24.71 | 2 | 172.5 | 11.6 | 95.4 | 41.0 |
| 6 0 −2 | 3.5838 | 24.82 | 2 | 100.0 | 3.9 | 104.8 | 48.9 |
| 5 1 0 | 3.5749 | 24.89 | 4 | 56.1 | 2.4 | 35.9 | 11.4 |
| 8 0 −2 | 3.4926 | 25.48 | 2 | 135.4 | 6.7 | 86.0 | 31.4 |
| 7 1 0 | 3.4736 | 25.62 | 4 | 87.6 | 5.5 | 30.5 | 7.8 |
| 6 0 2 | 3.4189 | 26.04 | 2 | 246.9 | 21.2 | 115.8 | 54.5 |
| 18 0 1 | 3.3913 | 26.26 | 2 | 145.7 | 7.3 | 20.9 | 1.7 |
| 10 0 −2 | 3.3779 | 26.36 | 2 | 196.0 | 13.0 | 90.4 | 32.5 |
| 9 1 0 | 3.3511 | 26.58 | 4 | 75.8 | 3.8 | 65.6 | 33.7 |
| 8 0 2 | 3.2927 | 27.06 | 2 | 73.8 | 1.8 | 57.9 | 12.7 |
| 3 1 1 | 3.2476 | 27.44 | 4 | 94.3 | 5.5 | 21.1 | 3.3 |
| 12 0 −2 | 3.2471 | 27.45 | 2 | 97.9 | 3.0 | 40.1 | 5.9 |
| 5 1 −1 | 3.2387 | 27.52 | 4 | 104.4 | 6.8 | 24.7 | 4.5 |
| 11 1 0 | 3.2147 | 27.73 | 4 | 107.3 | 7.0 | 88.4 | 56.4 |
| 10 0 2 | 3.1550 | 28.26 | 2 | 307.3 | 27.7 | 61.2 | 13.0 |
| 20 0 1 | 3.1273 | 28.52 | 2 | 135.3 | 5.3 | 16.6 | 0.9 |
| 14 0 −2 | 3.1070 | 28.71 | 2 | 316.1 | 28.3 | 49.5 | 8.3 |
| 7 1 1 | 3.1037 | 28.74 | 4 | 155.1 | 13.6 | 32.2 | 7.0 |
| 9 1 −1 | 3.0882 | 28.89 | 4 | 165.0 | 15.2 | 38.7 | 10.0 |
| 22 0 −1 | 3.0862 | 28.91 | 2 | 182.9 | 9.3 | 22.2 | 1.6 |
| 13 1 0 | 3.0711 | 29.05 | 4 | 166.3 | 15.3 | 114.4 | 86.5 |
| 12 0 2 | 3.0120 | 29.64 | 2 | 118.4 | 3.7 | 46.3 | 6.8 |
| 24 0 0 | 3.0002 | 29.75 | 2 | 87.2 | 2.0 | 97.9 | 30.3 |
| 15 1 0 | 2.9257 | 30.53 | 4 | 103.7 | 5.3 | 35.9 | 7.7 |
| 11 1 1 | 2.8991 | 30.82 | 4 | 178.3 | 15.5 | 34.5 | 7.0 |
| 22 0 1 | 2.8977 | 30.83 | 2 | 200.9 | 9.8 | 30.3 | 2.7 |
| 13 1 −1 | 2.8802 | 31.02 | 4 | 171.5 | 14.1 | 28.8 | 4.8 |
| 14 0 2 | 2.8684 | 31.16 | 2 | 300.1 | 21.4 | 28.5 | 2.3 |
| 18 0 −2 | 2.8204 | 31.70 | 2 | 279.9 | 17.9 | 28.7 | 2.3 |
| 17 1 0 | 2.7824 | 32.14 | 4 | 258.2 | 29.6 | 103.2 | 58.2 |
| 24 0 1 | 2.6970 | 33.19 | 2 | 188.8 | 7.4 | 28.8 | 2.1 |
| 15 1 1 | 2.6695 | 33.54 | 4 | 204.0 | 16.9 | 32.5 | 5.3 |
| 26 0 −1 | 2.6656 | 33.59 | 2 | 215.0 | 9.3 | 41.8 | 4.4 |
| 17 1 −1 | 2.6499 | 33.80 | 4 | 199.8 | 15.9 | 27.4 | 3.7 |
| 19 1 0 | 2.6439 | 33.88 | 4 | 329.7 | 43.1 | 138.6 | 95.2 |
| 1 1 −2 | 2.6016 | 34.45 | 4 | 137.0 | 7.2 | 38.9 | 7.3 |
| 3 1 −2 | 2.5993 | 34.48 | 4 | 160.2 | 9.8 | 72.6 | 25.3 |
| 1 1 2 | 2.5904 | 34.60 | 4 | 140.7 | 7.5 | 59.8 | 17.0 |
| 28 0 0 | 2.5716 | 34.86 | 2 | 511.6 | 48.8 | 91.4 | 19.6 |
| 3 1 2 | 2.5662 | 34.94 | 4 | 199.4 | 14.8 | 15.3 | 1.1 |
| 7 1 −2 | 2.5553 | 35.09 | 4 | 203.1 | 15.2 | 19.6 | 1.8 |
| 5 1 2 | 2.5301 | 35.45 | 4 | 266.6 | 25.5 | 45.4 | 9.4 |
| 26 0 1 | 2.5205 | 35.59 | 2 | 209.1 | 7.8 | 39.0 | 3.4 |
| 9 1 −2 | 2.5154 | 35.66 | 4 | 176.1 | 11.0 | 17.6 | 1.4 |
| 21 1 0 | 2.5119 | 35.72 | 4 | 275.2 | 26.8 | 83.2 | 31.1 |
| 28 0 −1 | 2.4928 | 36.00 | 2 | 210.2 | 7.7 | 43.6 | 4.2 |
| 7 1 2 | 2.4835 | 36.14 | 4 | 237.9 | 19.5 | 53.0 | 12.3 |
| 11 1 −2 | 2.4657 | 36.41 | 4 | 301.6 | 30.8 | 87.2 | 33.0 |
| 9 1 2 | 2.4283 | 36.99 | 4 | 453.8 | 67.4 | 89.6 | 33.8 |
| 13 1 −2 | 2.4080 | 37.31 | 4 | 364.8 | 42.7 | 54.3 | 12.2 |
| 8 0 −3 | 2.4051 | 37.36 | 2 | 200.8 | 6.5 | 55.9 | 6.5 |
| 4 0 3 | 2.3894 | 37.61 | 2 | 231.2 | 8.4 | 62.5 | 8.0 |
| 23 1 0 | 2.3873 | 37.65 | 4 | 145.9 | 6.7 | 15.9 | 1.0 |
| 11 1 2 | 2.3664 | 37.99 | 4 | 159.8 | 7.9 | 33.3 | 4.4 |
| 15 1 −2 | 2.3442 | 38.37 | 4 | 538.5 | 87.6 | 97.0 | 37.2 |
| 22 0 2 | 2.3427 | 38.39 | 2 | 30.5 | 0.1 | 68.4 | 9.2 |
| 30 0 −1 | 2.3398 | 38.44 | 2 | 249.6 | 9.4 | 61.3 | 7.4 |
| 12 0 −3 | 2.3284 | 38.64 | 2 | 264.2 | 10.4 | 64.6 | 8.1 |
| 8 0 3 | 2.3048 | 39.05 | 2 | 241.2 | 8.5 | 60.7 | 7.0 |
| 26 0 −2 | 2.3034 | 39.07 | 2 | 82.9 | 1.0 | 78.8 | 11.9 |
| 13 1 2 | 2.2995 | 39.14 | 4 | 550.3 | 87.5 | 104.7 | 41.7 |
| 17 1 −2 | 2.2761 | 39.56 | 4 | 208.1 | 12.2 | 36.8 | 5.1 |
| 32 0 0 | 2.2502 | 40.04 | 2 | 568.8 | 44.4 | 107.1 | 20.9 |
| 15 1 2 | 2.2294 | 40.43 | 4 | 396.6 | 42.3 | 81.8 | 24.0 |
| 16 0 −3 | 2.2238 | 40.53 | 2 | 214.2 | 6.1 | 45.9 | 3.8 |
| 19 1 −2 | 2.2052 | 40.89 | 4 | 535.4 | 75.1 | 116.1 | 47.4 |
| 17 1 2 | 2.1575 | 41.84 | 4 | 309.1 | 23.8 | 70.4 | 16.7 |
| 19 1 2 | 2.0852 | 43.36 | 4 | 173.4 | 6.9 | 29.8 | 2.8 |
| 23 1 −2 | 2.0607 | 43.90 | 4 | 118.8 | 3.2 | 42.3 | 5.6 |
| 29 1 0 | 2.0601 | 43.92 | 4 | 360.1 | 29.0 | 61.3 | 11.6 |
| 5 1 3 | 1.9949 | 45.43 | 4 | 101.7 | 2.1 | 44.1 | 5.7 |
| 11 1 −3 | 1.9826 | 45.73 | 4 | 80.0 | 1.3 | 44.1 | 5.6 |
| 31 1 0 | 1.9658 | 46.14 | 4 | 384.1 | 29.5 | 85.6 | 20.9 |
| 27 1 −2 | 1.9192 | 47.33 | 4 | 170.1 | 5.5 | 31.2 | 2.7 |
| 0 2 0 | 1.8452 | 49.35 | 2 | 1079.7 | 100.0 | 218.0 | 60.4 |
| 4 0 −4 | 1.8349 | 49.64 | 2 | 639.1 | 34.6 | 107.1 | 14.4 |
| 2 0 −4 | 1.8341 | 49.67 | 2 | 503.8 | 21.5 | 90.0 | 10.2 |
| 6 0 −4 | 1.8309 | 49.76 | 2 | 278.8 | 6.5 | 57.4 | 4.1 |
| 0 0 4 | 1.8286 | 49.83 | 2 | 288.7 | 7.0 | 67.2 | 5.6 |
| 36 0 −2 | 1.8207 | 50.06 | 2 | 206.4 | 3.5 | 85.4 | 9.0 |
| 31 1 −2 | 1.7855 | 51.12 | 4 | 150.3 | 3.6 | 61.9 | 9.2 |
| 34 0 2 | 1.7691 | 51.62 | 2 | 392.0 | 11.9 | 135.0 | 21.5 |
| 23 1 −3 | 1.7635 | 51.80 | 4 | 240.5 | 8.9 | 63.1 | 9.3 |
| 38 0 −2 | 1.7437 | 52.43 | 2 | 268.0 | 5.4 | 85.9 | 8.5 |
| 29 1 2 | 1.7435 | 52.44 | 4 | 154.7 | 3.6 | 69.6 | 11.1 |
| 16 2 0 | 1.7073 | 53.64 | 4 | 55.2 | 0.4 | 99.2 | 21.8 |
| 21 1 3 | 1.6979 | 53.96 | 4 | 274.9 | 10.6 | 72.4 | 11.5 |
| 31 1 2 | 1.6821 | 54.51 | 4 | 48.0 | 0.3 | 61.3 | 8.1 |
| 27 1 −3 | 1.6753 | 54.75 | 4 | 241.3 | 7.9 | 59.6 | 7.6 |
| 35 1 −2 | 1.6620 | 55.22 | 4 | 136.4 | 2.5 | 121.7 | 31.3 |
| 0 2 2 | 1.6474 | 55.76 | 4 | 24.3 | 0.1 | 52.6 | 5.8 |
| 16 0 4 | 1.6463 | 55.79 | 2 | 187.3 | 2.3 | 84.2 | 7.4 |
| 4 2 −2 | 1.6462 | 55.80 | 4 | 55.9 | 0.4 | 61.3 | 7.8 |
| 2 2 2 | 1.6428 | 55.92 | 4 | 60.7 | 0.5 | 124.4 | 32.1 |
| 20 2 0 | 1.6421 | 55.95 | 4 | 138.2 | 2.5 | 92.9 | 17.9 |
| 5 1 −4 | 1.6420 | 55.95 | 4 | 229.4 | 6.8 | 81.1 | 13.6 |
| 1 1 −4 | 1.6409 | 56.00 | 4 | 231.4 | 6.9 | 83.2 | 14.3 |
| 6 2 −2 | 1.6405 | 56.01 | 4 | 83.5 | 0.9 | 101.9 | 21.5 |
| 8 2 −2 | 1.6315 | 56.35 | 4 | 110.1 | 1.5 | 83.4 | 14.2 |
| 38 0 2 | 1.6273 | 56.51 | 2 | 293.2 | 5.4 | 64.2 | 4.2 |
| 6 2 2 | 1.6238 | 56.64 | 4 | 197.1 | 4.9 | 112.3 | 25.6 |
| 24 0 −4 | 1.6235 | 56.65 | 2 | 235.8 | 3.5 | 117.4 | 14.0 |
| 33 1 2 | 1.6235 | 56.65 | 4 | 138.0 | 2.4 | 133.8 | 36.4 |
| 10 2 −2 | 1.6193 | 56.81 | 4 | 155.1 | 3.0 | 87.2 | 15.4 |
| 18 0 4 | 1.6124 | 57.07 | 2 | 177.4 | 1.9 | 94.2 | 8.9 |
| 8 2 2 | 1.6097 | 57.18 | 4 | 60.3 | 0.4 | 55.5 | 6.2 |
| 25 1 3 | 1.6091 | 57.20 | 4 | 278.2 | 9.5 | 75.3 | 11.4 |
| 13 1 −4 | 1.6046 | 57.38 | 4 | 39.5 | 0.2 | 112.1 | 25.0 |
| 37 1 −2 | 1.6043 | 57.39 | 4 | 39.1 | 0.2 | 64.5 | 8.3 |
| 7 1 4 | 1.5994 | 57.58 | 4 | 24.2 | 0.1 | 111.5 | 24.6 |
| 10 2 2 | 1.5928 | 57.84 | 4 | 234.7 | 6.6 | 58.6 | 6.7 |
| 26 0 −4 | 1.5889 | 58.00 | 2 | 110.3 | 0.7 | 86.4 | 7.3 |
| 31 1 −3 | 1.5867 | 58.09 | 4 | 247.5 | 7.3 | 61.5 | 7.4 |
| 14 2 −2 | 1.5865 | 58.10 | 4 | 239.9 | 6.8 | 47.3 | 4.4 |
| 20 0 4 | 1.5775 | 58.46 | 2 | 105.7 | 0.7 | 94.1 | 8.6 |
| 24 2 0 | 1.5717 | 58.69 | 4 | 75.3 | 0.7 | 94.2 | 17.0 |
| 17 1 −4 | 1.5686 | 58.82 | 4 | 40.7 | 0.2 | 84.0 | 13.5 |
| 35 1 2 | 1.5677 | 58.86 | 4 | 136.9 | 2.2 | 73.8 | 10.4 |
| 11 1 4 | 1.5619 | 59.10 | 4 | 26.8 | 0.1 | 84.6 | 13.6 |
| 14 2 2 | 1.5518 | 59.52 | 4 | 225.3 | 5.7 | 26.4 | 1.3 |
| 39 1 −2 | 1.5494 | 59.62 | 4 | 194.2 | 4.2 | 144.8 | 39.4 |
| 21 1 −4 | 1.5239 | 60.73 | 4 | 199.9 | 4.3 | 125.3 | 28.7 |
| 15 1 4 | 1.5160 | 61.08 | 4 | 205.5 | 4.5 | 130.3 | 30.7 |
| 37 1 2 | 1.5145 | 61.14 | 4 | 158.4 | 2.6 | 127.9 | 29.6 |
| 24 0 4 | 1.5060 | 61.53 | 2 | 338.0 | 5.9 | 97.3 | 8.5 |
| 48 0 0 | 1.5001 | 61.79 | 2 | 483.9 | 12.1 | 201.2 | 36.0 |
| 28 2 0 | 1.4992 | 61.84 | 4 | 400.4 | 16.5 | 89.5 | 14.2 |
| 32 0 −4 | 1.4816 | 62.65 | 2 | 391.1 | 7.7 | 100.0 | 8.7 |
| 25 1 −4 | 1.4729 | 63.07 | 4 | 81.8 | 0.7 | 65.7 | 7.4 |
| 4 2 3 | 1.4604 | 63.67 | 4 | 179.5 | 3.1 | 58.8 | 5.9 |
| 22 2 2 | 1.4495 | 64.20 | 4 | 18.6 | 0.0 | 65.8 | 7.3 |
| 30 2 −1 | 1.4489 | 64.24 | 4 | 196.2 | 3.6 | 57.9 | 5.6 |
| 43 1 −2 | 1.4475 | 64.30 | 4 | 197.0 | 3.7 | 56.8 | 5.4 |
| 12 2 −3 | 1.4461 | 64.37 | 4 | 207.7 | 4.1 | 61.3 | 6.3 |
| 8 2 3 | 1.4404 | 64.66 | 4 | 189.4 | 3.4 | 57.5 | 5.5 |
| 26 2 −2 | 1.4401 | 64.67 | 4 | 55.2 | 0.3 | 76.7 | 9.8 |
| 32 2 0 | 1.4268 | 65.35 | 4 | 445.9 | 18.1 | 102.5 | 17.2 |
| 52 0 0 | 1.3847 | 67.60 | 2 | 272.6 | 3.2 | 143.9 | 16.2 |
| 47 1 −2 | 1.3557 | 69.25 | 4 | 228.8 | 4.2 | 64.5 | 6.3 |
| 27 1 4 | 1.3512 | 69.51 | 4 | 262.9 | 5.5 | 46.0 | 3.2 |

### Limits

Texture, absorption, anomalous scattering and diffuse scattering are left out.

DFT did not finish relaxing S8, so its peaks' angles, and their shifts in the learned potential's cell, are for a cell that isn't at DFT's minimum.

## Local structure and the atoms' vibrations of polymorph S8

The phonons here are calculated in the learned interatomic potential that was used for the structure search.

Total scattering and X-ray absorption fine structure see distances between atoms, blurred by vibration. Neighbours tend to move together, so the blur is less than their separate motions would give. For two atoms joined by the unit vector d, the mean square relative displacement is σ² = d·U₁·d + d·U₂·d − 2⟨(d·u₁)(d·u₂)⟩, where U is an atom's own mean square displacement and the last term is summed over all the phonons with their phases.

### Polymorph S8

The phonons are the learned potential's, from a supercell of 2340 atoms and a mesh of 18×10×2 wave vectors. Distances are those of its static structure, with no thermal expansion.

#### Near contacts

Each row is a set of contacts that symmetry makes equal, in the first shell of its two elements. Two elements are listed if their shortest distance is within 1.25 times the larger of their nearest-neighbour distances. A shell ends at the widest gap in their distances that begins within 1.35 times the shortest. σ² is in Å². The last column is the share of the two atoms' separate motion at 300 K that their moving together removes.

| Pair | Length (Å) | In the primitive cell | σ² at 20 K | σ² at 100 K | σ² at 200 K | σ² at 300 K | σ² at 450 K | σ² at 600 K | Correlation |
| --- | --- | --- | --- | --- | --- | --- | --- | --- | --- |
| Ti–Ge | 2.511 | 1 | 0.0020 | 0.0021 | 0.0027 | 0.0036 | 0.0050 | 0.0065 | 65% |
| Ti–Ge | 2.571 | 1 | 0.0024 | 0.0026 | 0.0036 | 0.0049 | 0.0069 | 0.0090 | 69% |
| Ti–Ge | 2.582 | 2 | 0.0023 | 0.0025 | 0.0034 | 0.0045 | 0.0064 | 0.0084 | 57% |
| Ti–Ge | 2.586 | 1 | 0.0022 | 0.0025 | 0.0034 | 0.0045 | 0.0065 | 0.0084 | 57% |
| Ti–Ge | 2.606 | 1 | 0.0023 | 0.0026 | 0.0035 | 0.0047 | 0.0067 | 0.0088 | 54% |
| Ti–Ge | 2.610 | 2 | 0.0025 | 0.0028 | 0.0039 | 0.0054 | 0.0077 | 0.0100 | 68% |
| Ti–Ge | 2.620 | 2 | 0.0024 | 0.0027 | 0.0038 | 0.0052 | 0.0075 | 0.0098 | 56% |
| Ti–Ge | 2.621 | 1 | 0.0025 | 0.0028 | 0.0039 | 0.0053 | 0.0075 | 0.0099 | 63% |
| Ti–Ge | 2.621 | 1 | 0.0025 | 0.0028 | 0.0039 | 0.0053 | 0.0075 | 0.0099 | 63% |
| Ti–Ge | 2.634 | 2 | 0.0024 | 0.0027 | 0.0038 | 0.0052 | 0.0074 | 0.0096 | 54% |
| Ti–Ge | 2.640 | 2 | 0.0025 | 0.0028 | 0.0039 | 0.0053 | 0.0075 | 0.0099 | 51% |
| Ti–Ge | 2.640 | 2 | 0.0025 | 0.0028 | 0.0039 | 0.0053 | 0.0075 | 0.0099 | 51% |
| Ti–Ge | 2.649 | 1 | 0.0025 | 0.0029 | 0.0041 | 0.0056 | 0.0080 | 0.0105 | 47% |
| Ti–Ge | 2.649 | 2 | 0.0025 | 0.0028 | 0.0039 | 0.0053 | 0.0076 | 0.0100 | 50% |
| Ti–Ge | 2.650 | 2 | 0.0025 | 0.0028 | 0.0039 | 0.0054 | 0.0077 | 0.0100 | 51% |
| Ti–Ge | 2.650 | 2 | 0.0025 | 0.0028 | 0.0039 | 0.0054 | 0.0077 | 0.0100 | 51% |
| Ti–Ge | 2.650 | 2 | 0.0025 | 0.0028 | 0.0039 | 0.0054 | 0.0077 | 0.0101 | 49% |
| Ti–Ge | 2.652 | 2 | 0.0025 | 0.0028 | 0.0040 | 0.0054 | 0.0078 | 0.0102 | 49% |
| Ti–Ge | 2.660 | 2 | 0.0027 | 0.0030 | 0.0043 | 0.0059 | 0.0085 | 0.0112 | 56% |
| Ti–Ge | 2.660 | 2 | 0.0027 | 0.0030 | 0.0043 | 0.0059 | 0.0085 | 0.0112 | 56% |
| Ti–Ge | 2.662 | 2 | 0.0025 | 0.0028 | 0.0039 | 0.0053 | 0.0076 | 0.0099 | 46% |
| Ti–Ge | 2.663 | 2 | 0.0025 | 0.0028 | 0.0039 | 0.0053 | 0.0076 | 0.0099 | 46% |
| Ti–Ge | 2.665 | 2 | 0.0026 | 0.0030 | 0.0042 | 0.0058 | 0.0083 | 0.0109 | 54% |
| Ti–Ge | 2.665 | 2 | 0.0026 | 0.0030 | 0.0042 | 0.0058 | 0.0083 | 0.0109 | 54% |
| Ti–Ge | 2.668 | 2 | 0.0025 | 0.0028 | 0.0039 | 0.0053 | 0.0076 | 0.0099 | 45% |
| Ti–Ge | 2.668 | 2 | 0.0026 | 0.0031 | 0.0046 | 0.0063 | 0.0091 | 0.0119 | 59% |
| Ti–Ge | 2.668 | 2 | 0.0025 | 0.0028 | 0.0039 | 0.0053 | 0.0076 | 0.0099 | 45% |
| Ti–Ge | 2.669 | 2 | 0.0026 | 0.0031 | 0.0044 | 0.0061 | 0.0087 | 0.0115 | 54% |
| Ti–Ge | 2.680 | 2 | 0.0029 | 0.0035 | 0.0053 | 0.0073 | 0.0106 | 0.0140 | 55% |
| Ti–Ge | 2.687 | 2 | 0.0026 | 0.0030 | 0.0044 | 0.0060 | 0.0086 | 0.0113 | 46% |
| Ti–Ge | 2.689 | 2 | 0.0026 | 0.0030 | 0.0044 | 0.0060 | 0.0087 | 0.0114 | 46% |
| Ti–Ge | 2.697 | 1 | 0.0025 | 0.0029 | 0.0041 | 0.0056 | 0.0080 | 0.0105 | 44% |
| Ti–Ge | 2.697 | 2 | 0.0027 | 0.0031 | 0.0045 | 0.0062 | 0.0089 | 0.0117 | 44% |
| Ti–Ge | 2.697 | 2 | 0.0028 | 0.0033 | 0.0049 | 0.0069 | 0.0099 | 0.0131 | 51% |
| Ti–Ge | 2.700 | 1 | 0.0025 | 0.0029 | 0.0041 | 0.0056 | 0.0081 | 0.0106 | 44% |
| Ti–Ge | 2.701 | 1 | 0.0025 | 0.0029 | 0.0041 | 0.0056 | 0.0081 | 0.0106 | 43% |
| Ti–Ge | 2.702 | 2 | 0.0027 | 0.0031 | 0.0046 | 0.0063 | 0.0090 | 0.0119 | 44% |
| Ti–Ge | 2.704 | 1 | 0.0027 | 0.0033 | 0.0049 | 0.0068 | 0.0098 | 0.0129 | 41% |
| Ti–Ge | 2.706 | 1 | 0.0025 | 0.0029 | 0.0042 | 0.0057 | 0.0082 | 0.0107 | 43% |
| Ti–Ge | 2.709 | 2 | 0.0028 | 0.0033 | 0.0048 | 0.0066 | 0.0095 | 0.0126 | 44% |
| Ti–Ge | 2.713 | 2 | 0.0026 | 0.0030 | 0.0042 | 0.0058 | 0.0083 | 0.0109 | 41% |
| Ti–Ge | 2.713 | 1 | 0.0027 | 0.0031 | 0.0045 | 0.0062 | 0.0089 | 0.0117 | 42% |
| Ti–Ge | 2.719 | 2 | 0.0028 | 0.0033 | 0.0049 | 0.0068 | 0.0098 | 0.0129 | 44% |
| Ti–Ge | 2.722 | 2 | 0.0029 | 0.0034 | 0.0050 | 0.0069 | 0.0100 | 0.0131 | 44% |
| Ti–Ge | 2.722 | 2 | 0.0028 | 0.0033 | 0.0049 | 0.0068 | 0.0099 | 0.0130 | 43% |
| Ti–Ge | 2.725 | 1 | 0.0027 | 0.0031 | 0.0046 | 0.0063 | 0.0091 | 0.0120 | 41% |
| Ti–Ge | 2.725 | 2 | 0.0029 | 0.0034 | 0.0049 | 0.0069 | 0.0099 | 0.0131 | 43% |
| Ti–Ge | 2.728 | 1 | 0.0027 | 0.0033 | 0.0049 | 0.0068 | 0.0099 | 0.0130 | 43% |
| Ti–Ge | 2.728 | 1 | 0.0027 | 0.0033 | 0.0049 | 0.0068 | 0.0099 | 0.0130 | 43% |
| Ti–Ge | 2.733 | 2 | 0.0029 | 0.0034 | 0.0051 | 0.0071 | 0.0103 | 0.0136 | 42% |
| Ti–Ge | 2.746 | 2 | 0.0027 | 0.0032 | 0.0047 | 0.0065 | 0.0093 | 0.0123 | 38% |
| Ti–Ge | 2.753 | 2 | 0.0030 | 0.0035 | 0.0052 | 0.0072 | 0.0105 | 0.0138 | 40% |
| Ti–Ge | 2.755 | 1 | 0.0030 | 0.0035 | 0.0051 | 0.0072 | 0.0104 | 0.0136 | 41% |
| Ti–Ge | 2.755 | 1 | 0.0029 | 0.0034 | 0.0051 | 0.0071 | 0.0103 | 0.0136 | 41% |
| Ti–Ge | 2.759 | 2 | 0.0028 | 0.0033 | 0.0049 | 0.0068 | 0.0098 | 0.0129 | 39% |
| Ti–Ge | 2.760 | 2 | 0.0030 | 0.0035 | 0.0052 | 0.0073 | 0.0106 | 0.0139 | 39% |
| Ti–Ge | 2.763 | 2 | 0.0028 | 0.0033 | 0.0049 | 0.0068 | 0.0099 | 0.0130 | 38% |
| Ti–Ge | 2.767 | 1 | 0.0028 | 0.0033 | 0.0049 | 0.0068 | 0.0098 | 0.0129 | 38% |
| Ti–Ge | 2.768 | 1 | 0.0028 | 0.0033 | 0.0049 | 0.0068 | 0.0098 | 0.0129 | 38% |
| Ti–Ge | 2.768 | 1 | 0.0028 | 0.0033 | 0.0049 | 0.0068 | 0.0099 | 0.0130 | 36% |
| Ti–Ge | 2.768 | 1 | 0.0029 | 0.0033 | 0.0049 | 0.0068 | 0.0099 | 0.0130 | 36% |
| Ti–Ge | 2.776 | 2 | 0.0029 | 0.0034 | 0.0050 | 0.0069 | 0.0100 | 0.0131 | 36% |
| Ti–Ge | 2.776 | 1 | 0.0030 | 0.0036 | 0.0054 | 0.0076 | 0.0110 | 0.0144 | 39% |
| Ti–Ge | 2.779 | 2 | 0.0029 | 0.0034 | 0.0050 | 0.0070 | 0.0100 | 0.0132 | 36% |
| Ti–Ge | 2.779 | 1 | 0.0030 | 0.0035 | 0.0053 | 0.0074 | 0.0108 | 0.0142 | 37% |
| Ti–Ge | 2.781 | 1 | 0.0030 | 0.0036 | 0.0055 | 0.0076 | 0.0111 | 0.0146 | 38% |
| Ti–Ge | 2.792 | 1 | 0.0030 | 0.0036 | 0.0055 | 0.0077 | 0.0112 | 0.0148 | 35% |
| Ti–Ge | 2.796 | 1 | 0.0026 | 0.0032 | 0.0047 | 0.0065 | 0.0094 | 0.0124 | 40% |
| Ti–Ge | 2.797 | 1 | 0.0026 | 0.0032 | 0.0047 | 0.0065 | 0.0094 | 0.0124 | 41% |
| Ti–Ge | 2.811 | 1 | 0.0027 | 0.0033 | 0.0049 | 0.0068 | 0.0098 | 0.0128 | 39% |
| Ti–Ge | 2.814 | 1 | 0.0027 | 0.0033 | 0.0049 | 0.0068 | 0.0098 | 0.0129 | 40% |
| Ti–Ge | 2.865 | 2 | 0.0041 | 0.0064 | 0.0109 | 0.0158 | 0.0233 | 0.0310 | 30% |
| Ti–Ge | 2.873 | 1 | 0.0032 | 0.0040 | 0.0062 | 0.0088 | 0.0128 | 0.0169 | 31% |
| Ti–Ge | 2.882 | 1 | 0.0031 | 0.0039 | 0.0060 | 0.0084 | 0.0123 | 0.0162 | 30% |
| Ti–Ge | 2.882 | 1 | 0.0031 | 0.0039 | 0.0060 | 0.0084 | 0.0123 | 0.0162 | 30% |
| Ti–Ge | 2.893 | 1 | 0.0040 | 0.0066 | 0.0114 | 0.0165 | 0.0243 | 0.0323 | 51% |
| Ti–Ge | 2.939 | 1 | 0.0033 | 0.0042 | 0.0065 | 0.0093 | 0.0135 | 0.0178 | 25% |
| Ti–Ge | 2.940 | 1 | 0.0033 | 0.0042 | 0.0065 | 0.0093 | 0.0135 | 0.0178 | 25% |
| Ti–Ge | 2.940 | 1 | 0.0030 | 0.0037 | 0.0057 | 0.0079 | 0.0115 | 0.0152 | 26% |
| Ti–Ge | 2.940 | 1 | 0.0030 | 0.0037 | 0.0057 | 0.0079 | 0.0115 | 0.0152 | 26% |
| Ti–Ge | 2.942 | 1 | 0.0034 | 0.0045 | 0.0071 | 0.0102 | 0.0149 | 0.0196 | 24% |
| Ti–Ge | 2.985 | 1 | 0.0040 | 0.0061 | 0.0103 | 0.0149 | 0.0220 | 0.0292 | 19% |
| Ti–Ge | 2.990 | 1 | 0.0036 | 0.0055 | 0.0093 | 0.0134 | 0.0197 | 0.0261 | 17% |
| Ti–Ge | 3.003 | 1 | 0.0039 | 0.0065 | 0.0111 | 0.0162 | 0.0239 | 0.0316 | 12% |
| Ti–Ge | 3.040 | 1 | 0.0033 | 0.0043 | 0.0069 | 0.0098 | 0.0143 | 0.0189 | 19% |
| Ti–Ge | 3.041 | 1 | 0.0033 | 0.0043 | 0.0069 | 0.0098 | 0.0143 | 0.0189 | 19% |
| Ti–Ge | 3.088 | 1 | 0.0056 | 0.0115 | 0.0212 | 0.0312 | 0.0464 | 0.0617 | 21% |
| Ti–Ge | 3.096 | 1 | 0.0041 | 0.0061 | 0.0104 | 0.0151 | 0.0223 | 0.0295 | 17% |
| Ti–Ge | 3.145 | 1 | 0.0046 | 0.0076 | 0.0134 | 0.0195 | 0.0288 | 0.0383 | 2% |
| Ti–Ge | 3.145 | 1 | 0.0046 | 0.0076 | 0.0134 | 0.0195 | 0.0288 | 0.0383 | 2% |
| Ba–Ti | 3.556 | 1 | 0.0041 | 0.0073 | 0.0130 | 0.0190 | 0.0281 | 0.0374 | 48% |
| Ba–Ti | 4.021 | 2 | 0.0036 | 0.0059 | 0.0102 | 0.0148 | 0.0219 | 0.0291 | 16% |
| Ba–Ti | 4.126 | 1 | 0.0039 | 0.0072 | 0.0130 | 0.0190 | 0.0282 | 0.0374 | 13% |
| Ba–Ti | 4.193 | 2 | 0.0035 | 0.0058 | 0.0100 | 0.0146 | 0.0215 | 0.0285 | 14% |
| Ba–Ti | 4.241 | 2 | 0.0036 | 0.0060 | 0.0105 | 0.0153 | 0.0226 | 0.0300 | 12% |
| Ba–Ti | 4.503 | 1 | 0.0044 | 0.0081 | 0.0146 | 0.0214 | 0.0318 | 0.0422 | 4% |
| Ge–Ge | 2.507 | 1 | 0.0024 | 0.0028 | 0.0041 | 0.0057 | 0.0083 | 0.0109 | 71% |
| Ge–Ge | 2.520 | 2 | 0.0023 | 0.0026 | 0.0038 | 0.0053 | 0.0077 | 0.0101 | 66% |
| Ge–Ge | 2.523 | 2 | 0.0023 | 0.0026 | 0.0039 | 0.0054 | 0.0077 | 0.0102 | 63% |
| Ge–Ge | 2.523 | 2 | 0.0023 | 0.0026 | 0.0039 | 0.0054 | 0.0077 | 0.0102 | 63% |
| Ge–Ge | 2.524 | 2 | 0.0021 | 0.0023 | 0.0033 | 0.0045 | 0.0065 | 0.0085 | 57% |
| Ge–Ge | 2.525 | 2 | 0.0023 | 0.0026 | 0.0039 | 0.0054 | 0.0077 | 0.0102 | 65% |
| Ge–Ge | 2.525 | 2 | 0.0023 | 0.0027 | 0.0039 | 0.0054 | 0.0078 | 0.0103 | 66% |
| Ge–Ge | 2.525 | 2 | 0.0023 | 0.0026 | 0.0039 | 0.0053 | 0.0077 | 0.0102 | 65% |
| Ge–Ge | 2.530 | 1 | 0.0022 | 0.0026 | 0.0037 | 0.0052 | 0.0074 | 0.0098 | 62% |
| Ge–Ge | 2.566 | 2 | 0.0022 | 0.0026 | 0.0038 | 0.0052 | 0.0076 | 0.0099 | 56% |
| Ge–Ge | 2.585 | 2 | 0.0023 | 0.0026 | 0.0037 | 0.0052 | 0.0074 | 0.0098 | 51% |
| Ge–Ge | 2.586 | 2 | 0.0023 | 0.0026 | 0.0037 | 0.0052 | 0.0075 | 0.0098 | 50% |
| Ge–Ge | 2.591 | 2 | 0.0023 | 0.0026 | 0.0039 | 0.0053 | 0.0077 | 0.0101 | 50% |
| Ge–Ge | 2.593 | 2 | 0.0023 | 0.0026 | 0.0039 | 0.0054 | 0.0077 | 0.0102 | 50% |
| Ge–Ge | 2.597 | 1 | 0.0029 | 0.0037 | 0.0058 | 0.0083 | 0.0122 | 0.0161 | 67% |
| Ge–Ge | 2.598 | 2 | 0.0023 | 0.0026 | 0.0039 | 0.0054 | 0.0077 | 0.0102 | 50% |
| Ge–Ge | 2.599 | 2 | 0.0023 | 0.0026 | 0.0039 | 0.0054 | 0.0077 | 0.0102 | 50% |
| Ge–Ge | 2.601 | 2 | 0.0025 | 0.0032 | 0.0050 | 0.0071 | 0.0103 | 0.0136 | 58% |
| Ge–Ge | 2.603 | 2 | 0.0023 | 0.0026 | 0.0039 | 0.0054 | 0.0078 | 0.0102 | 48% |
| Ge–Ge | 2.604 | 2 | 0.0023 | 0.0026 | 0.0039 | 0.0054 | 0.0078 | 0.0102 | 48% |
| Ge–Ge | 2.613 | 1 | 0.0030 | 0.0038 | 0.0062 | 0.0089 | 0.0130 | 0.0172 | 63% |
| Ge–Ge | 2.719 | 1 | 0.0038 | 0.0057 | 0.0098 | 0.0143 | 0.0211 | 0.0280 | 48% |
| Ge–Ge | 2.749 | 1 | 0.0033 | 0.0049 | 0.0083 | 0.0120 | 0.0177 | 0.0235 | 41% |
| Ge–Ge | 2.800 | 2 | 0.0040 | 0.0073 | 0.0132 | 0.0193 | 0.0286 | 0.0380 | 47% |
| Ge–Ge | 2.885 | 2 | 0.0032 | 0.0047 | 0.0079 | 0.0113 | 0.0167 | 0.0221 | 43% |
| Ge–Ge | 2.953 | 2 | 0.0044 | 0.0090 | 0.0164 | 0.0241 | 0.0359 | 0.0477 | 29% |
| Ba–Ge | 3.246 | 2 | 0.0027 | 0.0042 | 0.0072 | 0.0104 | 0.0153 | 0.0204 | 50% |
| Ba–Ge | 3.273 | 2 | 0.0028 | 0.0042 | 0.0072 | 0.0104 | 0.0153 | 0.0203 | 44% |
| Ba–Ge | 3.273 | 2 | 0.0028 | 0.0042 | 0.0071 | 0.0104 | 0.0153 | 0.0203 | 44% |
| Ba–Ge | 3.293 | 2 | 0.0028 | 0.0042 | 0.0073 | 0.0106 | 0.0157 | 0.0209 | 41% |
| Ba–Ge | 3.294 | 2 | 0.0028 | 0.0042 | 0.0073 | 0.0106 | 0.0157 | 0.0209 | 41% |
| Ba–Ge | 3.314 | 2 | 0.0029 | 0.0045 | 0.0078 | 0.0114 | 0.0168 | 0.0223 | 40% |
| Ba–Ge | 3.316 | 2 | 0.0028 | 0.0043 | 0.0074 | 0.0108 | 0.0159 | 0.0211 | 39% |
| Ba–Ge | 3.329 | 2 | 0.0028 | 0.0043 | 0.0075 | 0.0109 | 0.0161 | 0.0214 | 41% |
| Ba–Ge | 3.428 | 2 | 0.0035 | 0.0065 | 0.0118 | 0.0173 | 0.0257 | 0.0342 | 34% |
| Ba–Ge | 3.512 | 2 | 0.0034 | 0.0065 | 0.0117 | 0.0173 | 0.0257 | 0.0341 | 29% |
| Ba–Ge | 3.518 | 2 | 0.0036 | 0.0070 | 0.0127 | 0.0188 | 0.0279 | 0.0371 | 25% |
| Ba–Ge | 3.543 | 2 | 0.0032 | 0.0055 | 0.0098 | 0.0143 | 0.0213 | 0.0283 | 23% |
| Ba–Ge | 3.544 | 2 | 0.0032 | 0.0055 | 0.0098 | 0.0144 | 0.0213 | 0.0283 | 23% |
| Ba–Ge | 3.581 | 1 | 0.0034 | 0.0060 | 0.0108 | 0.0158 | 0.0235 | 0.0312 | 17% |
| Ba–Ge | 3.581 | 1 | 0.0034 | 0.0060 | 0.0108 | 0.0158 | 0.0235 | 0.0312 | 17% |
| Ba–Ge | 3.584 | 1 | 0.0033 | 0.0059 | 0.0105 | 0.0155 | 0.0230 | 0.0305 | 18% |
| Ba–Ge | 3.584 | 2 | 0.0035 | 0.0063 | 0.0114 | 0.0168 | 0.0249 | 0.0332 | 22% |
| Ba–Ge | 3.594 | 2 | 0.0033 | 0.0057 | 0.0101 | 0.0149 | 0.0221 | 0.0293 | 22% |
| Ba–Ge | 3.594 | 2 | 0.0033 | 0.0057 | 0.0101 | 0.0149 | 0.0221 | 0.0293 | 22% |
| Ba–Ge | 3.615 | 1 | 0.0033 | 0.0058 | 0.0104 | 0.0153 | 0.0227 | 0.0301 | 14% |
| Ba–Ge | 3.615 | 1 | 0.0033 | 0.0058 | 0.0104 | 0.0153 | 0.0227 | 0.0301 | 14% |
| Ba–Ge | 3.623 | 1 | 0.0036 | 0.0066 | 0.0121 | 0.0178 | 0.0264 | 0.0351 | 15% |
| Ba–Ge | 3.937 | 2 | 0.0045 | 0.0099 | 0.0187 | 0.0277 | 0.0413 | 0.0549 | 5% |
| Ba–Ba | 3.680 | 1 | 0.0028 | 0.0054 | 0.0099 | 0.0147 | 0.0219 | 0.0291 | 40% |
| Ba–Ba | 3.680 | 1 | 0.0026 | 0.0045 | 0.0082 | 0.0121 | 0.0180 | 0.0239 | 27% |
| Ba–Ba | 3.680 | 1 | 0.0026 | 0.0046 | 0.0083 | 0.0122 | 0.0181 | 0.0241 | 27% |
| Ba–Ba | 3.680 | 1 | 0.0027 | 0.0050 | 0.0092 | 0.0136 | 0.0202 | 0.0269 | 29% |
| Ba–Ba | 3.852 | 1 | 0.0029 | 0.0056 | 0.0103 | 0.0152 | 0.0226 | 0.0301 | 26% |
| Ba–Ba | 3.896 | 1 | 0.0029 | 0.0055 | 0.0102 | 0.0151 | 0.0225 | 0.0299 | 27% |
| Ba–Ba | 3.897 | 2 | 0.0026 | 0.0047 | 0.0086 | 0.0126 | 0.0188 | 0.0250 | 28% |

Where a shell is narrow, a measurement sees its thermal σ² and the static variance of its lengths added together. By kind, and split at any gap of over 0.2 Å, these are:

| Pair | Contacts in the primitive cell | Mean length (Å) | Static variance (Å²) | Thermal σ² at 20 K (Å²) | At 300 K | Range of lengths (Å) | Range of σ² at 300 K |
| --- | --- | --- | --- | --- | --- | --- | --- |
| Ti–Ge | 132 | 2.737 | 0.0141 | 0.0028 | 0.0072 | 2.511 to 3.145 | 0.0036 to 0.0312 |
| Ba–Ti from 3.56 Å | 1 | 3.556 | 0.0000 | 0.0041 | 0.0190 | 3.556 to 3.556 | 0.0190 to 0.0190 |
| Ba–Ti from 4.02 Å | 7 | 4.148 | 0.0077 | 0.0036 | 0.0155 | 4.021 to 4.241 | 0.0146 to 0.0190 |
| Ba–Ti from 4.50 Å | 1 | 4.503 | 0.0000 | 0.0044 | 0.0214 | 4.503 to 4.503 | 0.0214 to 0.0214 |
| Ge–Ge | 46 | 2.612 | 0.0135 | 0.0026 | 0.0075 | 2.507 to 2.953 | 0.0045 to 0.0241 |
| Ba–Ge from 3.25 Å | 38 | 3.445 | 0.0188 | 0.0031 | 0.0138 | 3.246 to 3.623 | 0.0104 to 0.0188 |
| Ba–Ge from 3.94 Å | 2 | 3.937 | 0.0000 | 0.0045 | 0.0277 | 3.937 to 3.937 | 0.0277 to 0.0277 |
| Ba–Ba | 8 | 3.783 | 0.0107 | 0.0027 | 0.0135 | 3.680 to 3.897 | 0.0121 to 0.0152 |

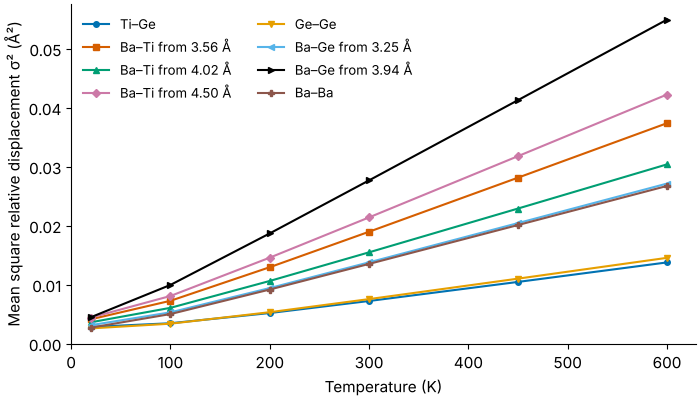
The mean σ² of each kind of near contact in S8. A stiff bond has a small value that rises slowly.

#### Pair distribution

Every pair within 13.5 Å adds a Gaussian of variance σ² at its distance. With ρᵢⱼ(r) the pairs of two elements per Å and per atom, each counted from both of its atoms, ρ the atoms per Å³ and w an element's weight, G(r) = Σ wᵢ·wⱼ·ρᵢⱼ(r)/(⟨w⟩²·r) − 4πr·ρ. Here ρ = 1/18.496. For X-rays w is taken as the atomic number, and for neutrons it is the natural element's scattering length in pymatgen's table. That length is negative for Ti, whose pairs with the other elements give negative peaks. At 300 K, in 1/Å²:

| r (Å) | X-rays | neutrons |
| --- | --- | --- |
| 1.20 | −0.82 | −0.82 |
| 1.30 | −0.88 | −0.88 |
| 1.40 | −0.95 | −0.95 |
| 1.50 | −1.02 | −1.02 |
| 1.60 | −1.09 | −1.09 |
| 1.70 | −1.16 | −1.16 |
| 1.80 | −1.22 | −1.22 |
| 1.90 | −1.29 | −1.29 |
| 2.00 | −1.36 | −1.36 |
| 2.10 | −1.43 | −1.43 |
| 2.20 | −1.49 | −1.49 |
| 2.30 | −1.55 | −1.51 |
| 2.40 | −1.15 | −0.25 |
| 2.50 | 1.30 | 4.48 |
| 2.60 | 4.29 | 0.53 |
| 2.70 | 3.98 | −8.41 |
| 2.80 | 1.26 | −6.33 |
| 2.90 | −0.60 | −3.20 |
| 3.00 | −1.19 | −2.38 |
| 3.10 | −0.96 | −1.04 |
| 3.20 | 0.22 | 1.69 |
| 3.30 | 1.20 | 3.73 |
| 3.40 | 0.88 | 3.16 |
| 3.50 | 0.68 | 2.75 |
| 3.60 | 1.92 | 6.14 |
| 3.70 | 2.03 | 7.21 |
| 3.80 | −0.02 | 2.52 |
| 3.90 | −1.14 | 0.08 |
| 4.00 | −1.41 | −0.05 |
| 4.10 | −1.80 | −0.77 |
| 4.20 | −2.10 | −1.50 |
| 4.30 | −1.92 | −1.14 |
| 4.40 | −1.18 | −1.11 |
| 4.50 | 0.08 | −3.72 |
| 4.60 | 0.79 | −6.46 |
| 4.70 | 0.20 | −4.96 |
| 4.80 | 0.07 | −0.22 |
| 4.90 | 0.67 | 4.45 |
| 5.00 | 0.82 | 6.01 |
| 5.10 | 0.86 | 6.14 |
| 5.20 | 1.00 | 6.11 |
| 5.30 | −0.05 | 2.46 |
| 5.40 | −0.85 | −0.66 |
| 5.50 | −1.01 | −1.95 |
| 5.60 | −0.85 | −2.33 |
| 5.70 | 0.60 | −1.70 |
| 5.80 | 2.78 | −2.84 |
| 5.90 | 2.27 | −4.46 |
| 6.00 | 0.60 | −2.34 |
| 6.10 | 0.35 | 0.62 |
| 6.20 | 0.02 | 1.44 |
| 6.30 | −0.91 | 0.33 |
| 6.40 | −1.52 | −0.57 |
| 6.50 | −1.66 | −0.63 |
| 6.60 | −1.81 | −0.83 |
| 6.70 | −1.89 | −1.42 |
| 6.80 | −1.08 | −2.10 |
| 6.90 | 0.04 | −3.46 |
| 7.00 | 0.35 | −2.48 |
| 7.10 | 0.74 | 2.33 |
| 7.20 | 1.30 | 6.59 |
| 7.30 | 1.32 | 7.13 |
| 7.40 | 0.43 | 3.51 |
| 7.50 | −0.67 | −1.24 |
| 7.60 | −0.90 | −3.66 |
| 7.70 | 0.00 | −4.13 |
| 7.80 | 1.30 | −4.43 |
| 7.90 | 1.27 | −2.56 |
| 8.00 | 1.10 | 2.67 |

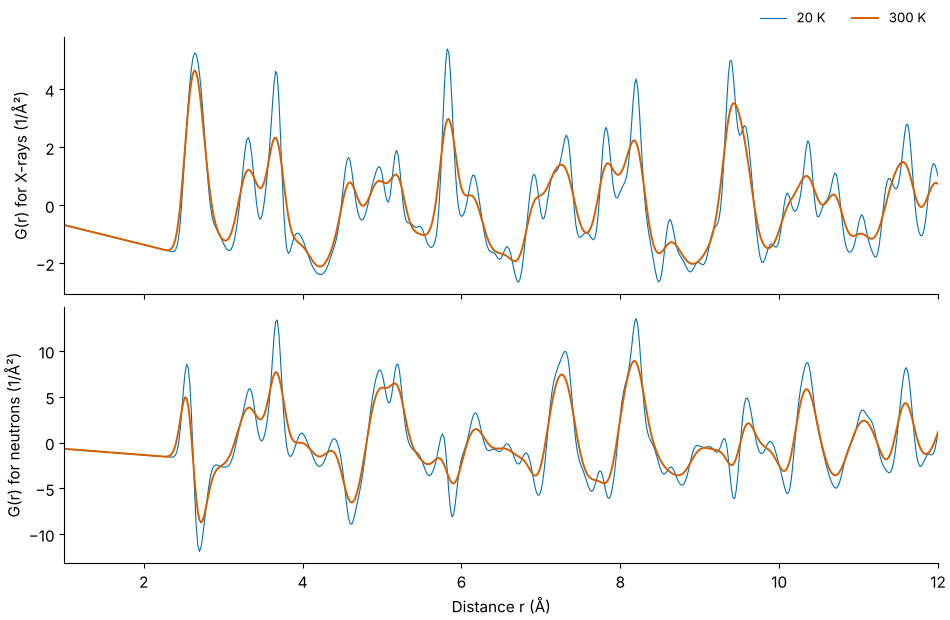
The reduced pair distribution function of S8 at 20 and 300 K, weighted for X-rays and for neutrons. The peaks' widths come from harmonic vibration alone, with no instrument's blur.

#### Kinetic energies and isotopes

An atom's kinetic energy K is half of its share of every mode's energy, and its mean force constant is its mass times its mean square angular frequency. K exceeds the classical 3kT/2 by an amount that, when hot, goes as the force constant over the mass, so among one element's sites the stiffest draws the heavy isotopes most. Modes too soft to count elsewhere are given their classical energy here. For a nominal isotope one unit heavier than the element's mean mass m, whether or not it has one, ln β = (K/kT − 3/2)/(m + 1), to first order in the mass. For the first site below at 300 K that is (43.277/25.852 − 1.5)/(47.87 + 1) = 3.56×10⁻³. Between two phases at equilibrium the difference of their 1000 ln β is the vibrational part of the fractionation, per thousand. In the heaviest elements the nucleus's size matters more.

| Element | Atoms | Nearest neighbour (Å) | K at 20 K (meV) | K at 300 K | K at 600 K | Force constant (N/m) | 1000 ln β at 300 K | At 600 K |
| --- | --- | --- | --- | --- | --- | --- | --- | --- |
| Ti | 1 | 2.697 | 22.570 | 43.277 | 79.850 | 175 | 3.56 | 0.91 |
| Ti | 1 | 2.621 | 20.098 | 42.424 | 79.410 | 141 | 2.89 | 0.73 |
| Ti | 1 | 2.610 | 17.819 | 41.814 | 79.099 | 118 | 2.40 | 0.61 |
| Ti | 1 | 2.663 | 20.824 | 42.606 | 79.502 | 149 | 3.03 | 0.77 |
| Ti | 1 | 2.687 | 22.570 | 43.279 | 79.851 | 175 | 3.56 | 0.91 |
| Ti | 1 | 2.606 | 21.372 | 42.974 | 79.698 | 164 | 3.32 | 0.85 |
| Ti | 1 | 2.511 | 21.439 | 42.978 | 79.699 | 164 | 3.32 | 0.85 |
| Ti | 1 | 2.652 | 20.491 | 42.508 | 79.452 | 145 | 2.95 | 0.75 |
| Ti | 1 | 2.722 | 18.385 | 41.795 | 79.085 | 117 | 2.39 | 0.61 |
| Ti | 1 | 2.621 | 20.095 | 42.423 | 79.409 | 141 | 2.89 | 0.73 |
| Ti | 1 | 2.668 | 18.074 | 41.853 | 79.118 | 119 | 2.43 | 0.62 |
| Ti | 1 | 2.662 | 20.810 | 42.601 | 79.499 | 148 | 3.03 | 0.77 |
| Ti | 1 | 2.722 | 18.499 | 41.826 | 79.101 | 118 | 2.41 | 0.61 |
| Ti | 1 | 2.582 | 20.965 | 42.845 | 79.632 | 159 | 3.22 | 0.82 |
| Ti | 1 | 2.571 | 18.209 | 41.846 | 79.113 | 119 | 2.43 | 0.62 |
| Ti | 1 | 2.649 | 20.662 | 42.570 | 79.484 | 147 | 3.00 | 0.76 |
| Ge | 1 | 2.520 | 15.102 | 40.975 | 78.668 | 129 | 1.15 | 0.29 |
| Ge | 1 | 2.511 | 17.503 | 41.736 | 79.061 | 174 | 1.55 | 0.40 |
| Ge | 1 | 2.507 | 14.141 | 40.706 | 78.530 | 113 | 1.01 | 0.26 |
| Ge | 1 | 2.520 | 13.537 | 40.554 | 78.453 | 104 | 0.93 | 0.24 |
| Ge | 1 | 2.669 | 13.903 | 40.675 | 78.516 | 111 | 1.00 | 0.25 |
| Ge | 1 | 2.524 | 16.557 | 41.364 | 78.867 | 152 | 1.36 | 0.34 |
| Ge | 1 | 2.603 | 16.173 | 41.174 | 78.768 | 140 | 1.26 | 0.32 |
| Ge | 1 | 2.586 | 15.817 | 41.085 | 78.723 | 135 | 1.21 | 0.31 |
| Ge | 1 | 2.525 | 15.143 | 40.984 | 78.673 | 129 | 1.16 | 0.29 |
| Ge | 1 | 2.582 | 14.221 | 40.992 | 78.682 | 130 | 1.16 | 0.30 |
| Ge | 1 | 2.523 | 13.214 | 40.481 | 78.416 | 99 | 0.89 | 0.23 |
| Ge | 1 | 2.525 | 13.526 | 40.546 | 78.449 | 103 | 0.93 | 0.23 |
| Ge | 1 | 2.523 | 16.342 | 41.387 | 78.880 | 153 | 1.37 | 0.35 |
| Ge | 1 | 2.649 | 14.639 | 40.789 | 78.573 | 118 | 1.06 | 0.27 |
| Ge | 1 | 2.591 | 15.848 | 41.099 | 78.730 | 136 | 1.22 | 0.31 |
| Ge | 1 | 2.593 | 15.666 | 41.047 | 78.704 | 133 | 1.19 | 0.30 |
| Ge | 1 | 2.525 | 14.971 | 40.929 | 78.644 | 126 | 1.13 | 0.29 |
| Ge | 1 | 2.566 | 16.671 | 41.479 | 78.927 | 159 | 1.42 | 0.36 |
| Ge | 1 | 2.507 | 11.639 | 40.154 | 78.250 | 80 | 0.72 | 0.18 |
| Ge | 1 | 2.525 | 13.505 | 40.545 | 78.448 | 103 | 0.93 | 0.23 |
| Ge | 1 | 2.530 | 17.062 | 41.677 | 79.031 | 171 | 1.52 | 0.39 |
| Ge | 1 | 2.566 | 16.345 | 41.289 | 78.829 | 147 | 1.32 | 0.33 |
| Ge | 1 | 2.585 | 15.836 | 41.100 | 78.731 | 136 | 1.22 | 0.31 |
| Ge | 1 | 2.585 | 15.811 | 41.085 | 78.723 | 135 | 1.21 | 0.31 |
| Ge | 1 | 2.525 | 15.124 | 40.978 | 78.670 | 129 | 1.16 | 0.29 |
| Ge | 1 | 2.601 | 15.211 | 41.090 | 78.729 | 136 | 1.21 | 0.31 |
| Ge | 1 | 2.523 | 13.215 | 40.482 | 78.416 | 99 | 0.89 | 0.23 |
| Ge | 1 | 2.525 | 13.532 | 40.548 | 78.450 | 103 | 0.93 | 0.23 |
| Ge | 1 | 2.523 | 16.343 | 41.387 | 78.880 | 153 | 1.37 | 0.35 |
| Ge | 1 | 2.601 | 16.172 | 41.252 | 78.810 | 145 | 1.30 | 0.33 |
| Ge | 1 | 2.598 | 15.681 | 41.047 | 78.703 | 133 | 1.19 | 0.30 |
| Ge | 1 | 2.591 | 15.708 | 41.061 | 78.711 | 134 | 1.20 | 0.30 |
| Ba | 1 | 3.246 | 7.421 | 39.308 | 77.822 | 58 | 0.15 | 0.04 |
| Ba | 1 | 3.273 | 8.424 | 39.438 | 77.887 | 72 | 0.18 | 0.05 |
| Ba | 1 | 3.314 | 8.315 | 39.426 | 77.881 | 71 | 0.18 | 0.05 |
| Ba | 1 | 3.293 | 8.071 | 39.382 | 77.859 | 66 | 0.17 | 0.04 |

### Limits

The motion is harmonic, so the peaks are symmetric. These values have no error bar of their own. The Ti–Ge shell has no clear end, as the next distance after 3.145 Å is 3.266 Å.
